# Simulated properties of LuTa3SeBr22, polymorph S6

The nominal charges in LuTa3SeBr22 are Lu +3, Ta +5, Se +4 and Br -1. A structure search gave the polymorphs and their orderings their names. “The learned potential” is the interatomic potential of that search. Our DFT code, like VASP, is a plane-wave DFT code. These logs supplement a report on the compound, whose other calculations supply the inputs that aren't derived here.

S6, an ordered state, as relaxed in r²SCAN+rVV10 with no U, in fractional coordinates:
P1; a 6.579, b 6.617, c 20.061, α 89.0, β 83.6, γ 79.5
Lu 0.616 0.411 0.812
Ta 0.341 0.968 0.370
Ta 0.439 0.767 0.172
Ta 0.715 0.222 0.619
Se 0.061 0.513 0.922
Br 0.612 0.918 0.076
Br 0.797 0.532 0.693
Br 0.678 0.739 0.381
Br 0.520 0.069 0.249
Br 0.015 0.175 0.337
Br 0.535 0.099 0.738
Br 0.902 0.368 0.020
Br 0.977 0.192 0.844
Br 0.443 0.257 0.420
Br 0.040 0.021 0.653
Br 0.765 0.561 0.204
Br 0.422 0.272 0.931
Br 0.166 0.818 0.466
Br 0.375 0.449 0.611
Br 0.143 0.796 0.978
Br 0.885 0.368 0.521
Br 0.339 0.477 0.121
Br 0.246 0.653 0.799
Br 0.101 0.995 0.160
Br 0.259 0.667 0.292
Br 0.712 0.726 0.887
Br 0.617 0.934 0.566
Lu has 6 Br at 2.69–2.80 Å; Ta has 6 Br at 2.41–2.73 Å; Se has 6 Br at 2.38–2.84 Å.
By those neighbours, no two Lu share an anion; the Ta polyhedra share edges with one another and form isolated groups; no two Se share an anion. All the bonds between cations and anions together form isolated groups and chains.

A calculation below may use another cell or other axes, or relax the structure again.

## Charges and bonding of LuTa3SeBr22 in polymorph S6

It is one ordered structure, in space group P1.

Bader's analysis divides space at the surfaces across which the electron density has no gradient, so that each nucleus has a basin. The basins were found in the density of all electrons, rebuilt from the projector-augmented waves, with the weights of Yu and Trinkle in critic2. The smooth valence density was then added up in them, since a grid can't resolve the cusps at the nuclei.

The cell has 27 atoms, and these vectors in Å, which fix the axes x, y and z and all fractional coordinates: a₁ = (6.5791, 0.0025, 0.0026); a₂ = (1.2072, 6.5063, 0.0050); a₃ = (2.2188, -0.0876, 19.9375). The density is that of r²SCAN+rVV10 in VASP at 600 eV, on a 4×4×2 mesh of k-points, and is tabulated on a grid of 120×120×360 points.

```
       N       E                     dE             d eps       ncg     rms          rms(c)
DAV:   1    -0.518971845680E+03   -0.51897E+03   -0.60356E+00  7052   0.146E+01    0.609E+01
DAV:   2    -0.518837356564E+03    0.13449E+00   -0.55983E-01  8072   0.522E+00    0.368E+01
DAV:   3    -0.518894415511E+03   -0.57059E-01   -0.30011E-01  7664   0.261E+00    0.439E+00
DAV:   4    -0.518837040996E+03    0.57375E-01   -0.10094E-01  6288   0.118E+00    0.712E-01
DAV:   5    -0.518836366631E+03    0.67437E-03   -0.29536E-02  7784   0.708E-01    0.496E-01
DAV:   6    -0.518836787414E+03   -0.42078E-03   -0.76840E-03  6504   0.219E-01    0.181E-01
DAV:   7    -0.518836828125E+03   -0.40712E-04   -0.53681E-04  8224   0.688E-02    0.102E-01
DAV:   8    -0.518836826435E+03    0.16909E-05   -0.69471E-05  7440   0.388E-02
   1 F= -.51883683E+03 E0= -.51883683E+03  d E =-.234422E-17
```

This is critic2's table, with the atoms in order of atomic number. Volumes are in bohr³, each of 0.14818 Å³. The last column has the valence electrons in each basin, and the columns cp, ncp and mult, which label the sites, aren't used. Nor are Pop and Lap, the sums of the whole density and its Laplacian, which the cusps spoil.

```
* Integrated atomic properties
# Integrable properties 1 to 4
# Id   cp   ncp   Name  Z   mult     Volume            Pop             Lap          electrons
  1    1    1      Se   34  --   1.08554455E+02  3.24787035E+01  2.56887031E-02  5.12574438E+00
  2    2    2      Br   35  --   2.46513079E+02  3.45426375E+01 -5.46158730E-01  7.41196280E+00
  3    3    3      Br   35  --   2.35347310E+02  3.45743816E+01 -9.57641502E-01  7.60333573E+00
  4    4    4      Br   35  --   2.44870600E+02  3.48972623E+01 -1.03173993E+00  7.45485686E+00
  5    5    5      Br   35  --   2.20494653E+02  3.44987434E+01 -2.02227211E-01  7.53014672E+00
  6    6    6      Br   35  --   2.47087470E+02  3.71808360E+01 -8.63253305E-01  7.44944862E+00
  7    7    7      Br   35  --   2.38074451E+02  3.74966938E+01  2.98275897E-01  7.60518019E+00
  8    8    8      Br   35  --   2.43182229E+02  3.57503564E+01  1.93859235E-01  7.18753719E+00
  9    9    9      Br   35  --   2.37791755E+02  3.70388009E+01  2.01492533E-01  7.52659183E+00
  10   10   10     Br   35  --   2.41892074E+02  3.92406170E+01  1.29748196E+00  7.39759683E+00
  11   11   11     Br   35  --   2.50300248E+02  3.47922173E+01 -4.36095618E-01  7.44707006E+00
  12   12   12     Br   35  --   2.46918224E+02  3.43004256E+01 -6.62822219E-01  7.44878986E+00
  13   13   13     Br   35  --   2.37927162E+02  3.42737649E+01 -2.63341480E-01  7.40755105E+00
  14   14   14     Br   35  --   2.48333859E+02  3.52925167E+01 -1.54786389E-01  7.40647338E+00
  15   15   15     Br   35  --   2.51654415E+02  4.71485640E+01  6.24636650E-01  7.45770263E+00
  16   16   16     Br   35  --   2.36450280E+02  3.41126125E+01  2.27642352E-01  7.17900049E+00
  17   17   17     Br   35  --   2.46927782E+02  3.49716460E+01  3.56832624E-01  7.40886831E+00
  18   18   18     Br   35  --   2.41497194E+02  3.48245638E+01  4.64582705E-01  7.39721408E+00
  19   19   19     Br   35  --   2.45399236E+02  3.42178612E+01  8.00784497E-02  7.52511263E+00
  20   20   20     Br   35  --   2.44361144E+02  3.42417147E+01 -3.05546462E-01  7.45796236E+00
  21   21   21     Br   35  --   2.20545929E+02  5.22841761E+01  2.18174352E+00  7.52908329E+00
  22   22   22     Br   35  --   2.34972748E+02  3.41497129E+01 -4.57964596E-01  7.39947439E+00
  23   23   23     Br   35  --   2.40964803E+02  3.84068892E+01 -9.17825284E-01  7.39953315E+00
  24   24   24     Lu   71  --   9.52550153E+01  6.73113387E+01  1.38972676E-01  2.29751237E+01
  25   25   25     Ta   73  --   8.44089895E+01  8.05596844E+01  5.70084242E-01  1.07573070E+01
  26   26   26     Ta   73  --   8.43545107E+01  6.98028898E+01 -8.75118657E-02  1.07566916E+01
  27   27   27     Ta   73  --   8.46109675E+01  6.83287030E+01  2.25543045E-01  1.07546406E+01
------------------------------------------------------------------------------------------------
  Sum                            5.75869058E+03  1.12671831E+03  1.06135378E-11  2.24000000E+02
```

critic2 took 17.6 s, reading the grids included, with 16 threads (AMD EPYC).

The basins hold 224.000 of the cell's 224 valence electrons, and fill 853.35 of its 853.35 Å³. An atom's charge is the valence count that the calculation gives it, less the electrons N in its basin. Its radius is that of a sphere of the basin's volume.

| Site | Atoms | Fractional position | Valence | N | Charge (e) | Volume (Å³) | Radius (Å) |
| --- | --- | --- | --- | --- | --- | --- | --- |
| Lu | 1 | 0.616 0.411 0.812 | 25 | 22.975 | +2.025 | 14.12 | 1.50 |
| Ta1 | 1 | 0.341 0.968 0.370 | 13 | 10.757 | +2.243 | 12.51 | 1.44 |
| Ta2 | 1 | 0.439 0.767 0.172 | 13 | 10.757 | +2.243 | 12.50 | 1.44 |
| Ta3 | 1 | 0.715 0.222 0.619 | 13 | 10.755 | +2.245 | 12.54 | 1.44 |
| Se | 1 | 0.061 0.513 0.922 | 6 | 5.126 | +0.874 | 16.09 | 1.57 |
| Br1 | 1 | 0.612 0.918 0.076 | 7 | 7.412 | -0.412 | 36.53 | 2.06 |
| Br2 | 1 | 0.797 0.532 0.693 | 7 | 7.603 | -0.603 | 34.87 | 2.03 |
| Br3 | 1 | 0.678 0.739 0.381 | 7 | 7.455 | -0.455 | 36.29 | 2.05 |
| Br4 | 1 | 0.520 0.069 0.249 | 7 | 7.530 | -0.530 | 32.67 | 1.98 |
| Br5 | 1 | 0.015 0.175 0.337 | 7 | 7.449 | -0.449 | 36.61 | 2.06 |
| Br6 | 1 | 0.535 0.099 0.738 | 7 | 7.605 | -0.605 | 35.28 | 2.03 |
| Br7 | 1 | 0.902 0.368 0.020 | 7 | 7.188 | -0.188 | 36.04 | 2.05 |
| Br8 | 1 | 0.977 0.192 0.844 | 7 | 7.527 | -0.527 | 35.24 | 2.03 |
| Br9 | 1 | 0.443 0.257 0.420 | 7 | 7.398 | -0.398 | 35.84 | 2.05 |
| Br10 | 1 | 0.040 0.021 0.653 | 7 | 7.447 | -0.447 | 37.09 | 2.07 |
| Br11 | 1 | 0.765 0.561 0.204 | 7 | 7.449 | -0.449 | 36.59 | 2.06 |
| Br12 | 1 | 0.422 0.272 0.931 | 7 | 7.408 | -0.408 | 35.26 | 2.03 |
| Br13 | 1 | 0.166 0.818 0.466 | 7 | 7.407 | -0.407 | 36.80 | 2.06 |
| Br14 | 1 | 0.375 0.449 0.611 | 7 | 7.458 | -0.458 | 37.29 | 2.07 |
| Br15 | 1 | 0.143 0.796 0.978 | 7 | 7.179 | -0.179 | 35.04 | 2.03 |
| Br16 | 1 | 0.885 0.368 0.521 | 7 | 7.409 | -0.409 | 36.59 | 2.06 |
| Br17 | 1 | 0.339 0.477 0.121 | 7 | 7.397 | -0.397 | 35.79 | 2.04 |
| Br18 | 1 | 0.246 0.653 0.799 | 7 | 7.525 | -0.525 | 36.36 | 2.06 |
| Br19 | 1 | 0.101 0.995 0.160 | 7 | 7.458 | -0.458 | 36.21 | 2.05 |
| Br20 | 1 | 0.259 0.667 0.292 | 7 | 7.529 | -0.529 | 32.68 | 1.98 |
| Br21 | 1 | 0.712 0.726 0.887 | 7 | 7.399 | -0.399 | 34.82 | 2.03 |
| Br22 | 1 | 0.617 0.934 0.566 | 7 | 7.399 | -0.399 | 35.71 | 2.04 |

For an error bar the charges were found again in r²SCAN with lighter settings: 500 eV, a 2×2×1 mesh, a grid of 96×96×288 points and no rVV10.

```
* Integrated atomic properties
# Integrable properties 1 to 4
# Id   cp   ncp   Name  Z   mult     Volume            Pop             Lap          electrons
  1    1    1      Se   34  --   1.08604772E+02  3.17665790E+01 -9.38173122E-02  5.12628518E+00
  2    2    2      Br   35  --   2.46412289E+02  3.52909329E+01 -9.61881008E-02  7.41082168E+00
  3    3    3      Br   35  --   2.35297149E+02  3.42474781E+01 -1.46445735E+00  7.60329698E+00
  4    4    4      Br   35  --   2.44849016E+02  3.59626489E+01  8.94218585E-01  7.45521451E+00
  5    5    5      Br   35  --   2.20453872E+02  3.44296674E+01 -7.46530408E-02  7.52990982E+00
  6    6    6      Br   35  --   2.47066101E+02  3.43637766E+01 -3.31757862E+00  7.44898453E+00
  7    7    7      Br   35  --   2.38035558E+02  3.40297975E+01  8.31495071E-03  7.60474287E+00
  8    8    8      Br   35  --   2.43191446E+02  3.36866687E+01  3.59467516E-01  7.18727949E+00
  9    9    9      Br   35  --   2.37736740E+02  3.44312336E+01  5.46962579E-01  7.52532655E+00
  10   10   10     Br   35  --   2.41819991E+02  3.40896185E+01 -7.18536300E-01  7.39646086E+00
  11   11   11     Br   35  --   2.50243484E+02  5.24056641E+01  1.59961518E+00  7.44692853E+00
  12   12   12     Br   35  --   2.46896783E+02  3.43389463E+01 -3.41924889E-01  7.44845797E+00
  13   13   13     Br   35  --   2.37889069E+02  3.44351839E+01 -3.92520780E-01  7.40746874E+00
  14   14   14     Br   35  --   2.48269506E+02  3.44507482E+01 -3.67349225E-01  7.40513292E+00
  15   15   15     Br   35  --   2.51612488E+02  5.70979893E+01  5.14645428E-01  7.45808989E+00
  16   16   16     Br   35  --   2.36451193E+02  3.38940365E+01 -5.50245671E-02  7.17852458E+00
  17   17   17     Br   35  --   2.46845539E+02  3.65858094E+01  1.56084716E+00  7.40726961E+00
  18   18   18     Br   35  --   2.41419862E+02  3.41566862E+01 -5.62269681E-01  7.39618916E+00
  19   19   19     Br   35  --   2.45378422E+02  3.42679863E+01  8.37720756E-01  7.52404429E+00
  20   20   20     Br   35  --   2.44333782E+02  3.40661330E+01  2.52667045E-01  7.45845036E+00
  21   21   21     Br   35  --   2.20502654E+02  5.06185881E+01  2.49907113E+00  7.52886211E+00
  22   22   22     Br   35  --   2.34946814E+02  3.38862609E+01  7.04612007E-02  7.39921381E+00
  23   23   23     Br   35  --   2.40869693E+02  3.61950668E+01 -7.72098332E-01  7.39841237E+00
  24   24   24     Lu   71  --   9.54564191E+01  6.76408814E+01  8.39508413E-02  2.29775311E+01
  25   25   25     Ta   73  --   8.46576662E+01  6.65713442E+01  1.63116631E-01  1.07602818E+01
  26   26   26     Ta   73  --   8.46015298E+01  6.64549342E+01 -1.19015740E-01  1.07595741E+01
  27   27   27     Ta   73  --   8.48487462E+01  6.70698691E+01 -1.01562507E+00  1.07572467E+01
------------------------------------------------------------------------------------------------
  Sum                            5.75869058E+03  1.11643453E+03 -1.58371094E-11  2.24000000E+02
```

critic2 took 10.6 s, reading the grids included, with 16 threads (Intel(R) Xeon(R) Processor).

Then they were found with those settings in the hybrid HSE06.

```
       N       E                     dE             d eps       ncg     rms          rms(c)
DAV:   1    -0.133533034935E+03   -0.13353E+03   -0.55915E+00  1452   0.300E+01    0.227E+02
DAV:   2    -0.133604188315E+03   -0.71153E-01   -0.88471E-01  1188   0.303E+00    0.187E+02
DAV:   3    -0.133587889883E+03    0.16298E-01   -0.68837E-02  1512   0.106E+00    0.160E+02
DAV:   4    -0.133585114103E+03    0.27758E-02   -0.18931E-02  1312   0.485E-01    0.128E+02
DAV:   5    -0.133583925214E+03    0.11889E-02   -0.49534E-03  1164   0.240E-01    0.101E+02
DAV:   6    -0.133583968654E+03   -0.43440E-04   -0.26942E-03   868   0.160E-01    0.808E+01
DAV:   7    -0.133584494175E+03   -0.52552E-03   -0.14357E-03   620   0.121E-01    0.656E+01
DAV:   8    -0.133584985688E+03   -0.49151E-03   -0.77540E-04   600   0.988E-02    0.533E+01
DAV:   9    -0.133585362769E+03   -0.37708E-03   -0.47019E-04   576   0.895E-02    0.428E+01
DAV:  10    -0.133585641979E+03   -0.27921E-03   -0.32868E-04   548   0.794E-02    0.336E+01
DAV:  11    -0.133585833502E+03   -0.19152E-03   -0.26804E-04   532   0.765E-02    0.265E+01
DAV:  12    -0.133585965617E+03   -0.13211E-03   -0.24016E-04   532   0.696E-02    0.211E+01
DAV:  13    -0.133586059064E+03   -0.93447E-04   -0.20573E-04   532   0.645E-02    0.170E+01
DAV:  14    -0.133586132339E+03   -0.73275E-04   -0.22414E-04   544   0.572E-02
   1 F= -.13358613E+03 E0= -.13358613E+03  d E =-.533762E-17
```

```
* Integrated atomic properties
# Integrable properties 1 to 4
# Id   cp   ncp   Name  Z   mult     Volume            Pop             Lap          electrons
  1    1    1      Se   34  --   1.07829138E+02  3.17185089E+01 -9.08496540E-02  5.07860656E+00
  2    2    2      Br   35  --   2.46573403E+02  3.52999574E+01 -9.17342913E-02  7.42029620E+00
  3    3    3      Br   35  --   2.35171817E+02  3.42522553E+01 -1.50287861E+00  7.60739047E+00
  4    4    4      Br   35  --   2.44891644E+02  3.59713168E+01  8.74894753E-01  7.46385257E+00
  5    5    5      Br   35  --   2.20153794E+02  3.44330879E+01 -5.80489375E-02  7.53310814E+00
  6    6    6      Br   35  --   2.47161632E+02  3.43727139E+01 -3.25250944E+00  7.45801945E+00
  7    7    7      Br   35  --   2.37944469E+02  3.40344917E+01 -1.28680862E-02  7.60884108E+00
  8    8    8      Br   35  --   2.42913500E+02  3.36858057E+01  3.36190272E-01  7.18746516E+00
  9    9    9      Br   35  --   2.38303322E+02  3.44522560E+01  5.07251268E-01  7.54621732E+00
  10   10   10     Br   35  --   2.41789204E+02  3.40966043E+01 -7.92457732E-01  7.40333901E+00
  11   11   11     Br   35  --   2.50243483E+02  5.24139083E+01  1.58134856E+00  7.45440390E+00
  12   12   12     Br   35  --   2.46992640E+02  3.43474311E+01 -3.48846291E-01  7.45739760E+00
  13   13   13     Br   35  --   2.38173419E+02  3.44464866E+01 -4.51692145E-01  7.41925699E+00
  14   14   14     Br   35  --   2.48270177E+02  3.44579883E+01 -4.63135819E-01  7.41221174E+00
  15   15   15     Br   35  --   2.51644892E+02  5.71066350E+01  6.05556745E-01  7.46601821E+00
  16   16   16     Br   35  --   2.36162925E+02  3.38928605E+01 -5.68562538E-02  7.17829208E+00
  17   17   17     Br   35  --   2.46910151E+02  3.65947904E+01  1.61382412E+00  7.41580810E+00
  18   18   18     Br   35  --   2.41499551E+02  3.41647907E+01 -5.30451453E-01  7.40470538E+00
  19   19   19     Br   35  --   2.45980270E+02  3.42890295E+01  9.66342371E-01  7.54472700E+00
  20   20   20     Br   35  --   2.44435973E+02  3.40753852E+01  2.66589416E-01  7.46813052E+00
  21   21   21     Br   35  --   2.20196588E+02  5.06218295E+01  2.52913202E+00  7.53183682E+00
  22   22   22     Br   35  --   2.35084639E+02  3.38953938E+01  6.25643111E-02  7.40871484E+00
  23   23   23     Br   35  --   2.40858431E+02  3.62032870E+01 -7.39726747E-01  7.40597616E+00
  24   24   24     Lu   71  --   9.49562504E+01  6.76191451E+01  2.29657150E-02  2.29553339E+01
  25   25   25     Ta   73  --   8.48061720E+01  6.65354736E+01  1.35520543E-01  1.07247186E+01
  26   26   26     Ta   73  --   8.47356158E+01  6.64182501E+01 -1.29199085E-01  1.07232775E+01
  27   27   27     Ta   73  --   8.50074843E+01  6.70352154E+01 -9.80925549E-01  1.07220551E+01
------------------------------------------------------------------------------------------------
  Sum                            5.75869058E+03  1.11643490E+03 -3.39052120E-11  2.24000000E+02
```

The error bar is the root of the sum of the squares of the two changes in each element's mean. It covers the settings and the choice between these two functionals, and not the choice of how to divide space.

| Element | First run (e) | Lighter settings (e) | HSE06 (e) | ± |
| --- | --- | --- | --- | --- |
| Lu | +2.025 | +2.023 | +2.045 | 0.022 |
| Ta | +2.244 | +2.241 | +2.277 | 0.036 |
| Se | +0.874 | +0.874 | +0.921 | 0.048 |
| Br | -0.438 | -0.437 | -0.445 | 0.008 |

Hirshfeld's rule divides space otherwise. It shares the density at each point among the atoms in proportion to their free, neutral densities, and usually gives smaller charges. Here it was applied to the smooth valence density of the first run.

```
* Integrated atomic properties
# Integrable properties 1 to 4
# Id   cp   ncp   Name  Z   mult     Volume            Pop             Lap          electrons
  1    1    1      Se   34  --   1.40318446E+02  3.29906869E+01  9.01289128E-01  5.64499108E+00
  2    2    2      Br   35  --   2.27142701E+02  3.41960192E+01 -4.82353617E-01  7.07229592E+00
  3    3    3      Br   35  --   2.04525777E+02  3.40703276E+01 -8.22226786E-01  7.11592027E+00
  4    4    4      Br   35  --   2.24843145E+02  3.45526818E+01 -4.94314010E-01  7.11678653E+00
  5    5    5      Br   35  --   1.99055592E+02  3.40361202E+01 -7.31217979E-01  7.07621177E+00
  6    6    6      Br   35  --   2.27001248E+02  3.68368912E+01 -5.00242107E-01  7.11205005E+00
  7    7    7      Br   35  --   2.05984605E+02  3.69905591E+01 -8.48613409E-01  7.11556244E+00
  8    8    8      Br   35  --   2.32542453E+02  3.56201423E+01 -2.49817271E-01  7.05567838E+00
  9    9    9      Br   35  --   2.10540322E+02  3.66663088E+01 -6.42529430E-01  7.16745905E+00
  10   10   10     Br   35  --   2.21902942E+02  3.88870479E+01 -5.05879759E-01  7.05116437E+00
  11   11   11     Br   35  --   2.29242674E+02  3.44409365E+01 -5.17408120E-01  7.10254233E+00
  12   12   12     Br   35  --   2.27011296E+02  3.39574712E+01 -4.94404798E-01  7.11237287E+00
  13   13   13     Br   35  --   2.14851365E+02  3.39462854E+01 -5.87624366E-01  7.08964136E+00
  14   14   14     Br   35  --   2.27970883E+02  3.49388670E+01 -4.94727950E-01  7.05986533E+00
  15   15   15     Br   35  --   2.29975904E+02  4.67968869E+01 -5.64243813E-01  7.11271229E+00
  16   16   16     Br   35  --   2.27476171E+02  3.39859860E+01 -2.35342842E-01  7.05065605E+00
  17   17   17     Br   35  --   2.26721052E+02  3.46193502E+01 -5.02320161E-01  7.06364479E+00
  18   18   18     Br   35  --   2.22988852E+02  3.44785592E+01 -4.74261515E-01  7.05828757E+00
  19   19   19     Br   35  --   2.16215472E+02  3.38408507E+01 -6.48311669E-01  7.16136461E+00
  20   20   20     Br   35  --   2.24423548E+02  3.38981202E+01 -4.98722282E-01  7.12082530E+00
  21   21   21     Br   35  --   1.99058305E+02  5.18210527E+01 -7.99205206E-01  7.07466964E+00
  22   22   22     Br   35  --   2.11020306E+02  3.38181287E+01 -6.01621654E-01  7.07757111E+00
  23   23   23     Br   35  --   2.21342505E+02  3.80543674E+01 -5.12161966E-01  7.05416519E+00
  24   24   24     Lu   71  --   2.26243120E+02  6.90153010E+01  3.01827375E+00  2.46031936E+01
  25   25   25     Ta   73  --   1.86591819E+02  8.24172562E+01  2.75639922E+00  1.25789512E+01
  26   26   26     Ta   73  --   1.86657132E+02  7.16623609E+01  2.76589410E+00  1.25802392E+01
  27   27   27     Ta   73  --   1.87042951E+02  7.01797480E+01  2.76569451E+00  1.25711774E+01
------------------------------------------------------------------------------------------------
  Sum                            5.75869058E+03  1.12671831E+03  1.71599179E-10  2.24000000E+02
```

critic2 took 23.4 s, reading the grids included, with 16 threads (AMD EPYC).

| Element | Valence | Mean N | Hirshfeld charge (e) | Bader charge (e) |
| --- | --- | --- | --- | --- |
| Lu | 25 | 24.603 | +0.397 | +2.025 |
| Ta | 13 | 12.577 | +0.423 | +2.244 |
| Se | 6 | 5.645 | +0.355 | +0.874 |
| Br | 7 | 7.092 | -0.092 | -0.438 |

The nominal charges are oxidation states that were assumed with the composition, and not calculated, so they need not be this structure's. Against them the mean Bader charges are Lu +2.02 for +3 (67%), Ta +2.24 for +5 (45%), Se +0.87 for +4 (22%) and Br -0.44 for -1 (44%).

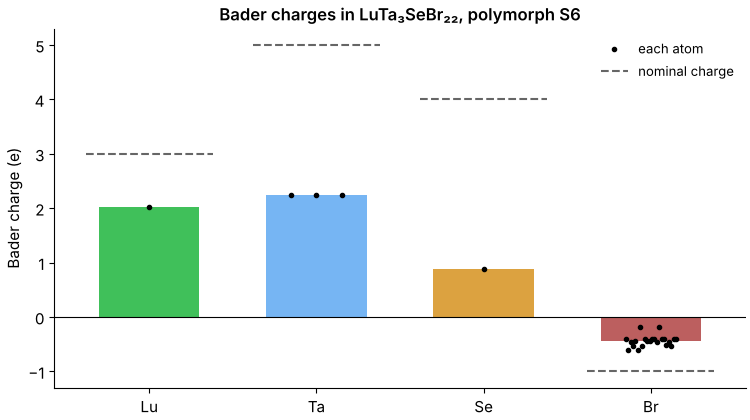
The Bader charge of each atom (dots) and each element's mean (bars), with the assumed nominal charges (dashed).

Neighbours are pairs with no third atom in the sphere that they span, and within 1.2 times either atom's nearest distance, with each distance scaled by the two covalent radii. A contact with under a fifth of the density of the densest one between the same elements is left out, as is one whose line dips twice. Along each pair's straight line the density of all electrons was interpolated, and its least value found. That lies close to the bond critical point of an unbent bond. It is low where closed shells touch, and higher where electrons are shared. Its place divides the distance into two radii.

| Pair | Distance (Å) | In the cell | Least density (e/Å³) | First radius (Å) | Second radius (Å) |
| --- | --- | --- | --- | --- | --- |
| Ta2–Br17 | 2.411 | 1 | 0.676 | 1.16 | 1.25 |
| Ta1–Br9 | 2.412 | 1 | 0.675 | 1.16 | 1.25 |
| Ta3–Br22 | 2.414 | 1 | 0.673 | 1.16 | 1.26 |
| Ta1–Br13 | 2.420 | 1 | 0.664 | 1.16 | 1.26 |
| Ta3–Br16 | 2.421 | 1 | 0.664 | 1.16 | 1.26 |
| Ta2–Br1 | 2.423 | 1 | 0.661 | 1.16 | 1.26 |
| Ta3–Br10 | 2.466 | 1 | 0.609 | 1.18 | 1.28 |
| Ta1–Br5 | 2.472 | 1 | 0.602 | 1.19 | 1.29 |
| Ta2–Br11 | 2.472 | 1 | 0.602 | 1.19 | 1.29 |
| Ta3–Br14 | 2.474 | 1 | 0.600 | 1.19 | 1.29 |
| Ta1–Br3 | 2.475 | 1 | 0.597 | 1.19 | 1.29 |
| Ta2–Br19 | 2.479 | 1 | 0.592 | 1.19 | 1.29 |
| Ta2–Br20 | 2.693 | 1 | 0.389 | 1.27 | 1.43 |
| Ta1–Br4 | 2.699 | 1 | 0.384 | 1.27 | 1.43 |
| Ta2–Br4 | 2.715 | 1 | 0.372 | 1.28 | 1.44 |
| Ta1–Br20 | 2.719 | 1 | 0.369 | 1.28 | 1.44 |
| Ta3–Br2 | 2.729 | 1 | 0.361 | 1.28 | 1.45 |
| Ta3–Br6 | 2.732 | 1 | 0.359 | 1.28 | 1.45 |
| Se–Br15 | 2.382 | 1 | 0.660 | 1.17 | 1.21 |
| Se–Br7 | 2.393 | 1 | 0.648 | 1.17 | 1.22 |
| Se–Br21 | 2.621 | 1 | 0.426 | 1.26 | 1.36 |
| Se–Br12 | 2.632 | 1 | 0.417 | 1.26 | 1.37 |
| Se–Br8 | 2.822 | 1 | 0.288 | 1.35 | 1.47 |
| Se–Br18 | 2.841 | 1 | 0.278 | 1.36 | 1.48 |
| Lu–Br8 | 2.687 | 1 | 0.351 | 1.26 | 1.42 |
| Lu–Br18 | 2.691 | 1 | 0.349 | 1.26 | 1.43 |
| Lu–Br2 | 2.718 | 1 | 0.326 | 1.28 | 1.44 |
| Lu–Br6 | 2.723 | 1 | 0.323 | 1.25 | 1.47 |
| Lu–Br21 | 2.796 | 1 | 0.277 | 1.29 | 1.51 |
| Lu–Br12 | 2.798 | 1 | 0.276 | 1.29 | 1.51 |

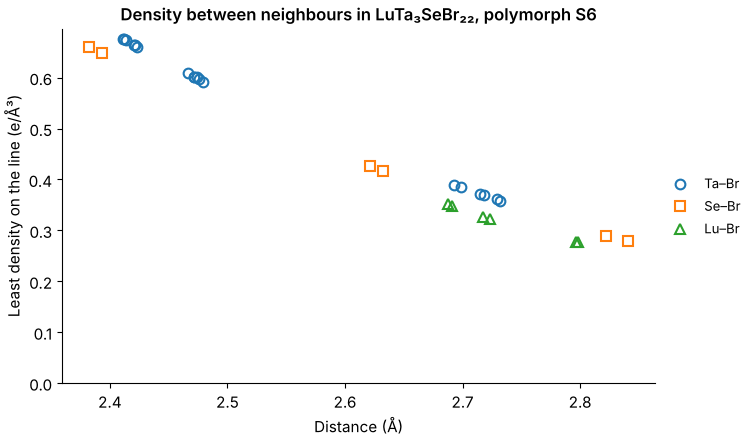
The least electron density on the straight line between each pair of neighbours, against their distance.

This is the density in e/Å³ along the densest contact of each pair of elements, against the share of the way from the first atom to the second.

| Share | Ta–Br, 2.41 Å | Se–Br, 2.38 Å | Lu–Br, 2.69 Å |
| --- | --- | --- | --- |
| 0.15 | 41.6 | 27.1 | 27 |
| 0.20 | 12.8 | 7.11 | 8.79 |
| 0.25 | 5.82 | 2.45 | 3.92 |
| 0.30 | 2.84 | 1.32 | 1.79 |
| 0.35 | 1.47 | 0.95 | 0.853 |
| 0.40 | 0.898 | 0.77 | 0.476 |
| 0.45 | 0.702 | 0.679 | 0.355 |
| 0.50 | 0.685 | 0.662 | 0.37 |
| 0.55 | 0.774 | 0.716 | 0.461 |
| 0.60 | 0.947 | 0.844 | 0.625 |
| 0.65 | 1.19 | 1.06 | 0.873 |
| 0.70 | 1.56 | 1.41 | 1.22 |
| 0.75 | 2.41 | 2.35 | 1.79 |
| 0.80 | 6.11 | 6.43 | 3.71 |
| 0.85 | 24.6 | 25.9 | 14.9 |

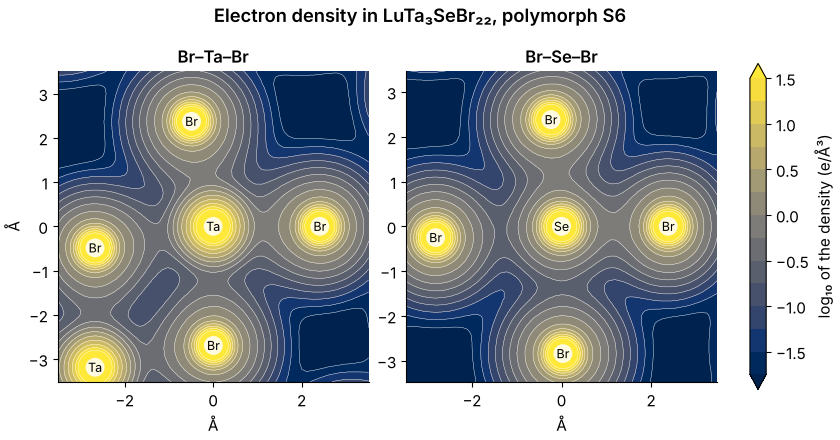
The density of all electrons in planes through Br–Ta–Br and Br–Se–Br, with contours a quarter of a decade apart. Atoms within 0.35 Å of a plane are labelled.

The electron localisation function, ELF, is near 1 where electrons pair, 0.5 in a uniform gas, and near 0 between closed shells. It was found from the smooth valence orbitals on a grid of 40×40×120 points, so it is only qualitative near a nucleus, and means nothing inside the cores. These are its values along the same lines.

| Share | Ta–Br | Se–Br | Lu–Br |
| --- | --- | --- | --- |
| 0.25 | 0.81 | 0.82 | 0.65 |
| 0.30 | 0.69 | 0.83 | 0.54 |
| 0.35 | 0.46 | 0.82 | 0.35 |
| 0.40 | 0.30 | 0.77 | 0.19 |
| 0.45 | 0.34 | 0.72 | 0.18 |
| 0.50 | 0.52 | 0.70 | 0.36 |
| 0.55 | 0.71 | 0.71 | 0.66 |
| 0.60 | 0.81 | 0.73 | 0.82 |
| 0.65 | 0.83 | 0.74 | 0.87 |
| 0.70 | 0.82 | 0.73 | 0.87 |
| 0.75 | 0.78 | 0.68 | 0.85 |

| Pair | Mean ELF where the density is least |
| --- | --- |
| Ta–Br | 0.40 |
| Se–Br | 0.54 |
| Lu–Br | 0.20 |

Its maxima above 0.6 that lie over 0.45 Å from every nucleus mark bonding pairs, lone pairs, or the closed outer shell of an anion or a cation. One this close to a heavy atom can lie inside its core. In a void with almost no density the function is unreliable. Those over 0.5 Å beyond the nearest atom's covalent radius aren't listed. This is the highest beside each site.

| Nearest site | ELF | Fractional position | Distance (Å) | Next nearest | Its distance (Å) |
| --- | --- | --- | --- | --- | --- |
| Br7 | 0.92 | 0.925 0.450 0.050 | 0.86 | Se | 2.68 |
| Br15 | 0.92 | 0.100 0.775 0.017 | 0.81 | Se | 2.66 |
| Br4 | 0.92 | 0.650 0.050 0.250 | 0.84 | Ta2 | 3.07 |
| Br20 | 0.92 | 0.125 0.700 0.292 | 0.87 | Ta1 | 3.02 |
| Br21 | 0.92 | 0.750 0.825 0.867 | 0.83 | Se | 2.92 |
| Se | 0.92 | 0.075 0.475 0.892 | 0.65 | Br8 | 2.34 |
| Br12 | 0.92 | 0.450 0.325 0.967 | 0.86 | Se | 2.87 |
| Br2 | 0.91 | 0.925 0.525 0.692 | 0.83 | Ta3 | 3.10 |
| Br6 | 0.91 | 0.400 0.125 0.733 | 0.89 | Ta3 | 3.06 |
| Br17 | 0.91 | 0.225 0.500 0.108 | 0.81 | Ta2 | 2.85 |
| Br18 | 0.91 | 0.225 0.775 0.808 | 0.81 | Br8 | 2.99 |
| Br8 | 0.91 | 0.975 0.100 0.875 | 0.86 | Br15 | 3.02 |
| Br9 | 0.91 | 0.375 0.375 0.417 | 0.83 | Ta1 | 2.92 |
| Br13 | 0.91 | 0.250 0.725 0.483 | 0.85 | Ta1 | 2.84 |
| Br22 | 0.91 | 0.700 0.825 0.567 | 0.82 | Ta3 | 2.87 |
| Br1 | 0.91 | 0.550 0.025 0.058 | 0.84 | Ta2 | 2.93 |
| Br16 | 0.91 | 0.000 0.300 0.508 | 0.82 | Ta3 | 2.85 |
| Br10 | 0.90 | 0.075 0.025 0.692 | 0.84 | Ta3 | 3.01 |
| Br14 | 0.90 | 0.325 0.525 0.642 | 0.80 | Ta3 | 2.95 |
| Br11 | 0.90 | 0.850 0.625 0.217 | 0.82 | Ta2 | 2.93 |
| Br19 | 0.90 | 0.000 0.975 0.183 | 0.80 | Ta2 | 2.95 |
| Br3 | 0.90 | 0.775 0.725 0.350 | 0.83 | Ta1 | 3.00 |
| Br5 | 0.90 | 0.950 0.125 0.308 | 0.86 | Ta1 | 2.98 |
| Ta1 | 0.86 | 0.375 0.000 0.350 | 0.50 | Br4 | 2.21 |
| Ta2 | 0.86 | 0.450 0.825 0.183 | 0.47 | Br4 | 2.25 |
| Ta3 | 0.86 | 0.675 0.200 0.642 | 0.53 | Br6 | 2.20 |
| Lu | 0.70 | 0.575 0.375 0.833 | 0.55 | Br12 | 2.25 |

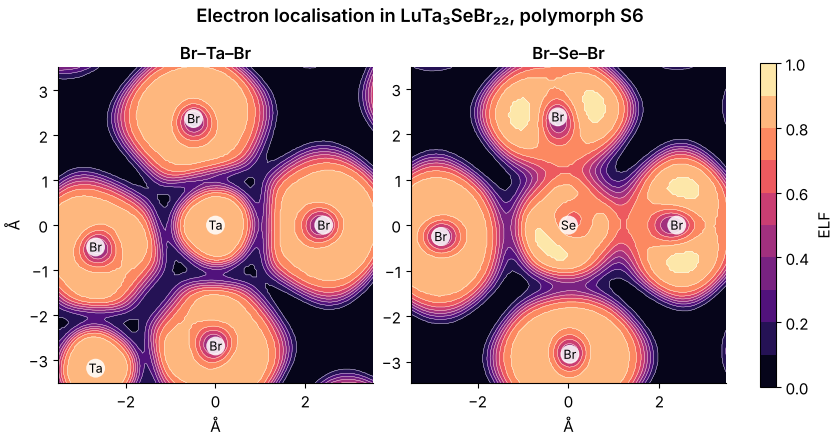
The electron localisation function of the valence electrons in planes through Br–Ta–Br and Br–Se–Br. Atoms within 0.35 Å of a plane are labelled, and values inside their cores mean nothing. Any specks or ragged edges where the density is low are numerical noise.

VASP averages an electron's electrostatic energy in the smooth density over a small sphere round each nucleus. Between atoms of one element, a lower energy tends to bind the core electrons more tightly. It isn't a core level, which also feels exchange and correlation, and the true shape of the atom's own shells inside its sphere. So calculated core levels can split by more or less. These are VASP's values in eV, with the atoms in order of atomic number.

```
 average (electrostatic) potential at core
       1 -64.7457       2 -69.3410       3 -69.0205       4 -68.8440       5 -69.2945
       6 -68.8539       7 -69.0380       8 -69.4551       9 -68.7110      10 -69.3525
      11 -68.8271      12 -68.8596      13 -69.4310      14 -69.3260      15 -68.8076
      16 -69.4289      17 -69.2737      18 -69.3617      19 -68.7288      20 -68.8524
      21 -69.3029      22 -69.4536      23 -69.2795      24 -42.1986      25-101.3289
      26-101.3376      27-101.3108
```

| Site | Energy at the core (eV) | Below the element's mean (eV) | Madelung potential of the Bader charges (V) | Of the nominal charges (V) |
| --- | --- | --- | --- | --- |
| Lu | -42.199 | 0.00 | -12.23 | -17.05 |
| Ta1 | -101.329 | 0.00 | -14.86 | -33.39 |
| Ta2 | -101.338 | +0.01 | -14.92 | -33.81 |
| Ta3 | -101.311 | -0.01 | -14.88 | -32.95 |
| Se | -64.746 | 0.00 | -6.48 | -26.47 |
| Br1 | -69.341 | +0.21 | +4.15 | +8.61 |
| Br2 | -69.020 | -0.11 | +7.03 | +12.89 |
| Br3 | -68.844 | -0.29 | +4.29 | +9.12 |
| Br4 | -69.294 | +0.17 | +6.57 | +13.42 |
| Br5 | -68.854 | -0.28 | +4.27 | +9.31 |
| Br6 | -69.038 | -0.09 | +7.13 | +13.15 |
| Br7 | -69.455 | +0.33 | +0.87 | +7.74 |
| Br8 | -68.711 | -0.42 | +5.22 | +11.96 |
| Br9 | -69.353 | +0.22 | +4.41 | +9.93 |
| Br10 | -68.827 | -0.30 | +4.41 | +10.45 |
| Br11 | -68.860 | -0.27 | +4.24 | +8.96 |
| Br12 | -69.431 | +0.30 | +4.17 | +10.85 |
| Br13 | -69.326 | +0.20 | +4.20 | +9.27 |
| Br14 | -68.808 | -0.32 | +4.44 | +9.93 |
| Br15 | -69.429 | +0.30 | +0.98 | +8.71 |
| Br16 | -69.274 | +0.14 | +4.19 | +9.34 |
| Br17 | -69.362 | +0.23 | +4.27 | +9.26 |
| Br18 | -68.729 | -0.40 | +5.06 | +11.75 |
| Br19 | -68.852 | -0.28 | +4.26 | +8.53 |
| Br20 | -69.303 | +0.17 | +6.57 | +13.53 |
| Br21 | -69.454 | +0.32 | +4.38 | +11.91 |
| Br22 | -69.279 | +0.15 | +4.39 | +10.23 |

The Madelung potentials are Ewald sums over point charges at the other nuclei. A higher one binds electrons more tightly, but it leaves out the atom's own charge and the shapes of its neighbours, so it need not follow small shifts. Their energy, E = ½ Σ qV, is -3.29 eV per atom with the Bader charges and -16.42 with the nominal ones.

## Thermal expansion and heat capacity of polymorph S6

The phonons here are calculated in the learned interatomic potential that was used for the structure search.

A harmonic crystal doesn't expand. A real one does because its frequencies change with strain, so that straining it can lower the phonons' free energy at the cost of some elastic energy. Two routes are taken. The first expands to first order about the static structure, which gives every direction. The second finds the least of the free energy over several volumes, which also gives the bulk modulus against temperature, but it keeps the static shape of the cell at each volume. Neither includes the change of frequency that the phonons' own amplitudes bring.

### Polymorph S6

The structure (P1, 27 atoms) was taken from DFT and relaxed again in the learned potential, since phonons need a structure at rest in the forces that are used. Its volume went from 31.606 to 30.676 Å³ per atom, a change of −2.9%, and the furthest that an atom moved within the cell was 0.045 Å. The conventional cell is then a = 6.507, b = 6.535 and c = 19.928 Å, with α = 89.1°, β = 83.7° and γ = 79.5°.

The force constants come from moving each of the 27 atoms of the primitive cell by ±0.02 Å along three axes, in a supercell of 1404 atoms whose shortest repeat is 36.6 Å. On a mesh of 12×12×4 wave vectors, which avoids Γ, the frequencies reach 8.50 THz and average 3.57 THz. As interpolated, the lowest is imaginary, at 0.15i THz, and the 0.03% of the modes that are imaginary or under 0.1 THz are left out of every sum.

The softest interpolated modes were calculated again in supercells that hold their wave vectors, which are given in the conventional cell's reciprocal axes.

| q | Atoms in the supercell | Lowest mode as interpolated (THz) | Calculated directly (THz) |
| --- | --- | --- | --- |
| (0, −1/7, 1/7) | 189 | 0.15i | 0.21 |
| (0, 1/8, −1/8) | 216 | 0.15i | 0.18 |

The mesh's modes are spread as follows, per atom of the crystal. Each mode is divided among the elements by their shares of its kinetic energy.

| Frequency (THz) | All | Se | Br | Lu | Ta |
| --- | --- | --- | --- | --- | --- |
| 0.00 to 0.28 | 0.0049 | 0.0001 | 0.0034 | 0.0003 | 0.0011 |
| 0.28 to 0.57 | 0.0401 | 0.0010 | 0.0280 | 0.0025 | 0.0087 |
| 0.57 to 0.85 | 0.1355 | 0.0025 | 0.0978 | 0.0081 | 0.0272 |
| 0.85 to 1.13 | 0.2016 | 0.0030 | 0.1522 | 0.0147 | 0.0317 |
| 1.13 to 1.42 | 0.2055 | 0.0048 | 0.1777 | 0.0066 | 0.0163 |
| 1.42 to 1.70 | 0.1534 | 0.0022 | 0.1420 | 0.0028 | 0.0064 |
| 1.70 to 1.98 | 0.1271 | 0.0015 | 0.1114 | 0.0124 | 0.0017 |
| 1.98 to 2.27 | 0.1682 | 0.0019 | 0.1396 | 0.0078 | 0.0189 |
| 2.27 to 2.55 | 0.1908 | 0.0027 | 0.1674 | 0.0068 | 0.0140 |
| 2.55 to 2.83 | 0.1449 | 0.0035 | 0.1220 | 0.0074 | 0.0120 |
| 2.83 to 3.12 | 0.1088 | 0.0023 | 0.0894 | 0.0009 | 0.0161 |
| 3.12 to 3.40 | 0.2377 | 0.0016 | 0.2029 | 0.0014 | 0.0317 |
| 3.40 to 3.68 | 0.1415 | 0.0031 | 0.1203 | 0.0009 | 0.0171 |
| 3.68 to 3.97 | 0.1123 | 0.0072 | 0.1022 | 0.0012 | 0.0016 |
| 3.97 to 4.25 | 0.0592 | 0.0036 | 0.0541 | 0.0008 | 0.0006 |
| 4.25 to 4.53 | 0.0628 | 0.0026 | 0.0550 | 0.0011 | 0.0040 |
| 4.53 to 4.82 | 0.1049 | 0.0018 | 0.0985 | 0.0004 | 0.0041 |
| 4.82 to 5.10 | 0.0778 | 0.0010 | 0.0730 | 0.0019 | 0.0020 |
| 5.10 to 5.38 | 0.0980 | 0.0012 | 0.0872 | 0.0079 | 0.0017 |
| 5.38 to 5.67 | 0.0557 | 0.0007 | 0.0397 | 0.0152 | 0.0001 |
| 5.67 to 5.95 | 0.0132 | 0.0002 | 0.0088 | 0.0042 | 0.0000 |
| 6.23 to 6.52 | 0.0059 | 0.0030 | 0.0023 | 0.0005 | 0.0001 |
| 6.52 to 6.80 | 0.1262 | 0.0106 | 0.1015 | 0.0015 | 0.0126 |
| 6.80 to 7.08 | 0.0314 | 0.0082 | 0.0163 | 0.0009 | 0.0060 |
| 7.08 to 7.37 | 0.0449 | 0.0017 | 0.0273 | 0.0001 | 0.0158 |
| 7.37 to 7.65 | 0.1352 | 0.0192 | 0.0871 | 0.0012 | 0.0277 |
| 7.65 to 7.93 | 0.0966 | 0.0112 | 0.0637 | 0.0008 | 0.0209 |
| 7.93 to 8.22 | 0.0891 | 0.0071 | 0.0579 | 0.0006 | 0.0236 |
| 8.22 to 8.50 | 0.0264 | 0.0015 | 0.0154 | 0.0001 | 0.0094 |

#### Heat capacity and entropy

With x = hν/kT, a mode adds k·x²eˣ/(eˣ − 1)² to the heat capacity, k[x/(eˣ − 1) − ln(1 − e⁻ˣ)] to the entropy, and hν/2 + kT ln(1 − e⁻ˣ) to the free energy. These are averaged over the mesh, and given per atom. The mean square frequency is 17.73 THz², which corresponds to a Debye temperature of (h/k)·√(5⟨ν²⟩/3) = 261 K.

| T (K) | Free energy (meV) | Energy (meV) | Entropy (k) | Cv (k) | Cv (J/(g K)) |
| --- | --- | --- | --- | --- | --- |
| 0 | 22.12 | 22.12 | 0.0000 | 0.0000 | 0.0000 |
| 30 | 21.61 | 23.06 | 0.5616 | 0.9006 | 0.0791 |
| 40 | 21.00 | 23.98 | 0.8662 | 1.2233 | 0.1075 |
| 50 | 20.12 | 25.16 | 1.1691 | 1.4936 | 0.1313 |
| 75 | 16.83 | 28.95 | 1.8755 | 1.9861 | 0.1745 |
| 100 | 12.10 | 33.58 | 2.4927 | 2.2959 | 0.2018 |
| 125 | 6.14 | 38.76 | 3.0278 | 2.4931 | 0.2191 |
| 150 | −0.89 | 44.28 | 3.4945 | 2.6219 | 0.2304 |
| 200 | −17.69 | 55.93 | 4.2716 | 2.7702 | 0.2434 |
| 250 | −37.49 | 68.05 | 4.8989 | 2.8470 | 0.2502 |
| 300 | −59.76 | 80.42 | 5.4222 | 2.8913 | 0.2541 |
| 350 | −84.11 | 92.94 | 5.8702 | 2.9189 | 0.2565 |
| 400 | −110.26 | 105.56 | 6.2612 | 2.9372 | 0.2581 |
| 450 | −138.00 | 118.24 | 6.6079 | 2.9499 | 0.2592 |
| 500 | −167.15 | 130.98 | 6.9192 | 2.9591 | 0.2600 |
| 600 | −229.18 | 156.53 | 7.4599 | 2.9712 | 0.2611 |
| 700 | −295.49 | 182.17 | 7.9185 | 2.9786 | 0.2617 |
| 800 | −365.48 | 207.86 | 8.3166 | 2.9834 | 0.2622 |
| 900 | −438.69 | 233.58 | 8.6682 | 2.9867 | 0.2625 |
| 1000 | −514.76 | 259.33 | 8.9830 | 2.9891 | 0.2627 |

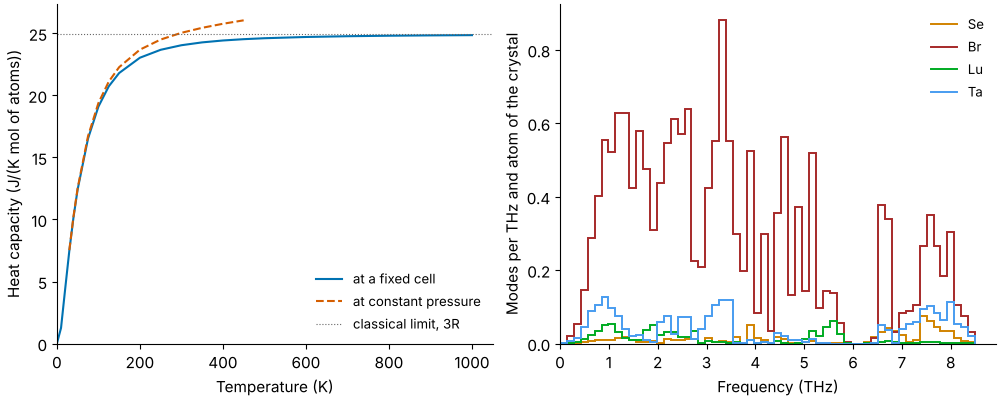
The lattice's heat capacity in S6 (left), and the density of the phonons from which it comes, divided among the elements by their shares of each mode's kinetic energy (right). The curve at constant pressure ends before the strain from warming passes 1.7% in the mean or 3% in one direction.

#### Stiffness

The cell was strained by ±0.6% in each of the six Voigt directions, with shears as engineering strains, and its atoms were relaxed each time. x, y and z are the Cartesian axes in which the conventional cell's unit vectors are a = (1.000, 0.000, 0.000), b = (0.182, 0.983, 0.000), c = (0.110, −0.005, 0.994). Stresses are in GPa, and positive in tension.

| Strain | xx | yy | zz | yz | xz | xy | Energy (meV/atom) | Largest shift (Å) |
| --- | --- | --- | --- | --- | --- | --- | --- | --- |
| +xx | 0.144 | 0.028 | 0.047 | 0.007 | −0.006 | 0.003 | 0.086 | 0.011 |
| −xx | −0.158 | −0.029 | −0.051 | −0.007 | 0.007 | −0.004 | 0.091 | 0.011 |
| +yy | 0.027 | 0.135 | 0.042 | −0.015 | −0.002 | 0.003 | 0.081 | 0.011 |
| −yy | −0.030 | −0.150 | −0.045 | 0.015 | 0.002 | −0.002 | 0.087 | 0.012 |
| +zz | 0.047 | 0.041 | 0.152 | 0.017 | 0.007 | −0.007 | 0.091 | 0.019 |
| −zz | −0.051 | −0.045 | −0.168 | −0.020 | −0.007 | 0.008 | 0.097 | 0.018 |
| +yz | 0.007 | −0.016 | 0.017 | 0.042 | −0.007 | −0.003 | 0.026 | 0.010 |
| −yz | −0.007 | 0.014 | −0.020 | −0.041 | 0.006 | 0.004 | 0.026 | 0.010 |
| +xz | −0.008 | −0.002 | 0.006 | −0.007 | 0.049 | 0.008 | 0.030 | 0.013 |
| −xz | 0.005 | 0.002 | −0.008 | 0.007 | −0.049 | −0.007 | 0.030 | 0.013 |
| +xy | 0.003 | 0.001 | −0.008 | −0.004 | 0.008 | 0.030 | 0.020 | 0.010 |
| −xy | −0.004 | −0.003 | 0.007 | 0.004 | −0.007 | −0.031 | 0.020 | 0.010 |

Each column of the stiffness is the difference between two such stresses over 0.012. So C₁₁ = (0.144 − (−0.158))/0.012 = 25.2 GPa. Making the matrix symmetric and giving it the relaxed structure's symmetry changes no entry by more than 0.1 GPa.

| C (GPa) | xx | yy | zz | yz | xz | xy |
| --- | --- | --- | --- | --- | --- | --- |
| xx | 25.2 | 4.7 | 8.1 | 1.1 | −1.0 | 0.6 |
| yy | 4.7 | 23.8 | 7.2 | −2.5 | −0.4 | 0.4 |
| zz | 8.1 | 7.2 | 26.7 | 3.1 | 1.1 | −1.3 |
| yz | 1.1 | −2.5 | 3.1 | 6.9 | −1.1 | −0.7 |
| xz | −1.0 | −0.4 | 1.1 | −1.1 | 8.2 | 1.2 |
| xy | 0.6 | 0.4 | −1.3 | −0.7 | 1.2 | 5.1 |

Its least eigenvalue is 4.3 GPa, so it resists every strain. Its inverse is the compliance S, and one over the sum of S's upper left nine entries is the static bulk modulus under even pressure, 12.7 GPa.

#### Grüneisen parameters

The force constants were calculated again in each of the twelve strained cells. A mode with eigenvector e and angular frequency ω then has γᵢ = −⟨e|∂D/∂εᵢ|e⟩/(2ω²) = −∂ln ω/∂εᵢ, where D is the dynamical matrix, and its volume parameter is the mean of γ along x, y and z. The optical modes at Γ are these. Modes within 0.005 THz share their mean. No separate long-range electric term is added to the phonons, so the splitting of longitudinal from transverse optical modes is missing at Γ and rough near it.

| Mode | THz | Mostly | γ xx | γ yy | γ zz | γ volume |
| --- | --- | --- | --- | --- | --- | --- |
| 4 | 0.49 | Br 67% | 3.97 | 3.31 | 3.99 | 3.76 |
| 5 | 0.55 | Br 74% | 6.18 | 2.59 | 1.14 | 3.30 |
| 6 | 0.61 | Br 68% | 2.54 | 2.55 | 6.82 | 3.97 |
| 7 | 0.65 | Br 75% | 3.21 | 2.85 | 4.49 | 3.51 |
| 8 | 0.86 | Br 72% | 5.20 | 2.56 | 3.58 | 3.78 |
| 9 | 0.88 | Br 68% | 2.31 | 2.37 | 9.02 | 4.57 |
| 10 | 1.00 | Br 74% | 3.09 | 2.74 | 5.31 | 3.71 |
| 11 | 1.11 | Br 69% | 0.97 | 2.32 | 3.91 | 2.40 |
| 12 | 1.16 | Br 94% | 2.65 | 3.00 | 2.77 | 2.81 |
| 13 | 1.22 | Br 92% | 3.28 | 2.48 | 3.22 | 2.99 |
| 14 | 1.31 | Br 98% | 2.77 | 3.23 | 2.70 | 2.90 |
| 15 | 1.39 | Br 83% | 1.56 | 1.31 | 2.51 | 1.79 |
| 16 | 1.40 | Br 94% | 3.08 | 1.34 | 1.63 | 2.02 |
| 17 | 1.49 | Br 99% | 3.14 | 1.39 | 3.21 | 2.58 |
| 18 | 1.57 | Br 92% | 1.99 | 2.04 | 2.98 | 2.34 |
| 19 | 1.61 | Br 99% | 1.84 | 1.73 | 3.31 | 2.29 |
| 20 | 1.69 | Br 98% | 1.84 | 2.74 | 1.87 | 2.15 |
| 21 | 1.78 | Br 94% | 1.72 | 1.79 | 2.08 | 1.86 |
| 22 | 1.80 | Br 97% | 1.69 | 1.81 | 1.93 | 1.81 |
| 23 | 1.84 | Br 84% | 1.23 | 1.52 | 2.35 | 1.70 |
| 24 | 2.01 | Br 84% | 1.50 | 0.71 | 0.50 | 0.90 |
| 25 | 2.07 | Br 80% | 0.79 | 0.69 | 1.98 | 1.15 |
| 26 | 2.17 | Br 95% | 0.98 | 0.80 | 1.22 | 1.00 |
| 27 | 2.20 | Br 79% | 0.78 | 0.74 | 0.99 | 0.84 |
| 28 | 2.24 | Br 81% | 1.10 | 0.77 | 0.68 | 0.85 |
| 29 | 2.29 | Br 80% | 0.95 | 0.89 | 1.04 | 0.96 |
| 30 | 2.38 | Br 95% | 1.46 | 0.95 | 1.13 | 1.18 |
| 31 | 2.45 | Br 97% | 1.39 | 0.90 | 1.24 | 1.18 |
| 32 | 2.48 | Br 78% | 0.56 | 0.31 | 0.85 | 0.57 |
| 33 | 2.58 | Br 97% | 0.69 | 0.74 | 0.64 | 0.69 |
| 34 | 2.60 | Br 93% | 1.10 | 0.51 | 1.14 | 0.92 |
| 35 | 2.64 | Br 69% | 0.48 | 0.65 | 0.74 | 0.62 |
| 36 | 2.68 | Br 85% | 0.57 | 0.36 | 1.26 | 0.73 |
| 37 | 2.72 | Br 79% | 1.08 | 0.78 | 0.78 | 0.88 |
| 38 | 2.85 | Br 81% | 0.34 | 0.69 | 0.41 | 0.48 |
| 39 | 3.00 | Br 82% | 0.23 | 0.41 | 0.36 | 0.33 |
| 40 | 3.03 | Br 80% | 0.29 | 0.43 | 0.37 | 0.36 |
| 41 | 3.20 | Br 75% | 0.12 | 0.41 | 0.19 | 0.24 |
| 42 | 3.24 | Br 75% | 0.31 | 0.05 | 0.11 | 0.16 |
| 43 | 3.27 | Br 90% | 0.37 | 0.45 | 0.21 | 0.34 |
| 44 | 3.29 | Br 86% | 0.20 | 0.16 | 0.16 | 0.18 |
| 45 | 3.33 | Br 85% | 0.33 | 0.12 | 0.25 | 0.23 |
| 46 | 3.37 | Br 94% | 0.32 | 0.34 | 0.60 | 0.42 |
| 47 | 3.38 | Br 89% | 0.38 | 0.43 | 0.42 | 0.41 |
| 48 | 3.43 | Br 62% | 0.02 | 0.29 | 0.15 | 0.15 |
| 49 | 3.50 | Br 99% | 0.67 | 0.64 | 0.56 | 0.62 |
| 50 | 3.60 | Br 89% | 0.44 | 0.48 | 1.25 | 0.72 |
| 51 | 3.77 | Br 100% | 0.69 | 0.43 | 0.51 | 0.55 |
| 52 | 3.81 | Br 74% | 0.31 | 0.38 | 0.71 | 0.47 |
| 53 | 3.86 | Br 96% | 0.30 | 0.21 | 0.50 | 0.34 |
| 54 | 3.95 | Br 86% | 0.39 | 0.88 | 0.79 | 0.68 |
| 55 | 4.18 | Br 98% | 0.28 | 0.57 | 0.84 | 0.56 |
| 56 | 4.46 | Br 87% | 0.30 | 0.47 | 0.70 | 0.49 |
| 57 | 4.57 | Br 87% | 0.21 | 0.48 | 0.53 | 0.41 |
| 58 | 4.65 | Br 100% | 0.13 | 0.22 | 0.85 | 0.40 |
| 59 | 4.71 | Br 93% | 0.50 | 0.45 | 0.57 | 0.51 |
| 60 | 4.88 | Br 96% | 0.64 | 0.49 | 0.16 | 0.43 |
| 61 | 5.04 | Br 82% | 0.49 | 0.28 | 0.77 | 0.51 |
| 62 | 5.05 | Br 90% | 0.36 | 0.28 | 0.63 | 0.42 |
| 63 | 5.12 | Br 96% | 0.15 | 0.42 | 0.37 | 0.32 |
| 64 | 5.27 | Br 96% | 0.63 | 0.53 | 0.15 | 0.44 |
| 65 | 5.53 | Br 67% | 0.82 | 0.37 | 0.21 | 0.47 |
| 66 | 5.64 | Br 71% | 0.39 | 0.35 | 0.48 | 0.41 |
| 67 | 6.33 | Se 56% | 0.41 | −0.14 | 0.35 | 0.21 |
| 68 | 6.62 | Br 85% | 0.28 | 0.18 | 0.07 | 0.18 |
| 69 | 6.68 | Br 87% | 0.29 | 0.19 | 0.08 | 0.19 |
| 70 | 6.73 | Br 87% | 0.28 | 0.14 | 0.03 | 0.15 |
| 71 | 6.95 | Br 67% | 0.23 | 0.02 | −0.14 | 0.04 |
| 72 | 7.16 | Br 60% | 0.16 | −0.04 | −0.15 | −0.01 |
| 73 | 7.23 | Br 63% | 0.14 | −0.06 | −0.09 | −0.01 |
| 74 | 7.46 | Br 64% | 0.05 | 0.11 | 0.20 | 0.12 |
| 75 | 7.52 | Br 60% | 0.11 | 0.10 | 0.23 | 0.15 |
| 76 | 7.59 | Br 63% | 0.18 | 0.02 | 0.32 | 0.18 |
| 77 | 7.65 | Br 69% | 0.16 | 0.07 | 0.34 | 0.19 |
| 78 | 7.84 | Br 64% | 0.16 | 0.05 | 0.32 | 0.17 |
| 79 | 8.01 | Br 71% | 0.11 | 0.32 | 0.17 | 0.20 |
| 80 | 8.02 | Br 72% | 0.14 | 0.31 | 0.17 | 0.21 |
| 81 | 8.04 | Br 59% | 0.09 | 0.26 | 0.18 | 0.18 |

Over the whole mesh, with the branches numbered by frequency at each wave vector:

| Branch | Range (THz) | Mean γ | Its standard deviation | Heat capacity at 300 K (k) | Mostly |
| --- | --- | --- | --- | --- | --- |
| 1 | 0.15i to 0.80 | 4.35 | 1.84 | 0.979 | Br 70% |
| 2 | 0.15 to 0.84 | 3.93 | 0.45 | 0.999 | Br 71% |
| 3 | 0.20 to 0.88 | 3.76 | 0.34 | 0.999 | Br 73% |
| 4 | 0.40 to 0.92 | 3.54 | 0.27 | 0.999 | Br 74% |
| 5 | 0.43 to 0.95 | 3.60 | 0.28 | 0.999 | Br 74% |
| 6 | 0.60 to 1.00 | 3.55 | 0.29 | 0.998 | Br 74% |
| 7 | 0.67 to 1.07 | 3.50 | 0.34 | 0.998 | Br 73% |
| 8 | 0.80 to 1.09 | 3.53 | 0.32 | 0.998 | Br 73% |
| 9 | 0.85 to 1.14 | 3.52 | 0.30 | 0.998 | Br 75% |
| 10 | 0.93 to 1.16 | 3.40 | 0.25 | 0.998 | Br 75% |
| 11 | 1.06 to 1.19 | 3.09 | 0.31 | 0.997 | Br 81% |
| 12 | 1.14 to 1.23 | 3.01 | 0.31 | 0.997 | Br 86% |
| 13 | 1.18 to 1.29 | 2.71 | 0.30 | 0.997 | Br 84% |
| 14 | 1.22 to 1.33 | 2.37 | 0.34 | 0.996 | Br 89% |
| 15 | 1.30 to 1.40 | 2.13 | 0.27 | 0.996 | Br 89% |
| 16 | 1.33 to 1.44 | 2.22 | 0.25 | 0.996 | Br 90% |
| 17 | 1.43 to 1.55 | 2.13 | 0.32 | 0.995 | Br 92% |
| 18 | 1.47 to 1.61 | 2.16 | 0.14 | 0.995 | Br 92% |
| 19 | 1.53 to 1.64 | 2.23 | 0.24 | 0.995 | Br 91% |
| 20 | 1.61 to 1.72 | 2.25 | 0.08 | 0.994 | Br 96% |
| 21 | 1.68 to 1.79 | 1.91 | 0.18 | 0.994 | Br 92% |
| 22 | 1.78 to 1.84 | 1.55 | 0.22 | 0.993 | Br 89% |
| 23 | 1.83 to 1.92 | 1.31 | 0.17 | 0.993 | Br 83% |
| 24 | 1.91 to 2.02 | 0.98 | 0.11 | 0.992 | Br 83% |
| 25 | 2.05 to 2.08 | 1.13 | 0.04 | 0.991 | Br 81% |
| 26 | 2.07 to 2.20 | 1.00 | 0.06 | 0.990 | Br 90% |
| 27 | 2.15 to 2.25 | 0.88 | 0.13 | 0.990 | Br 83% |
| 28 | 2.22 to 2.27 | 0.83 | 0.05 | 0.989 | Br 78% |
| 29 | 2.27 to 2.30 | 0.89 | 0.07 | 0.989 | Br 89% |
| 30 | 2.31 to 2.38 | 0.99 | 0.11 | 0.988 | Br 93% |
| 31 | 2.33 to 2.45 | 1.01 | 0.12 | 0.988 | Br 91% |
| 32 | 2.44 to 2.49 | 0.61 | 0.11 | 0.987 | Br 81% |
| 33 | 2.47 to 2.59 | 0.76 | 0.07 | 0.987 | Br 88% |
| 34 | 2.51 to 2.65 | 0.85 | 0.09 | 0.986 | Br 89% |
| 35 | 2.58 to 2.66 | 0.80 | 0.08 | 0.985 | Br 91% |
| 36 | 2.66 to 2.69 | 0.66 | 0.07 | 0.985 | Br 76% |
| 37 | 2.70 to 2.78 | 0.73 | 0.11 | 0.984 | Br 79% |
| 38 | 2.83 to 2.89 | 0.52 | 0.06 | 0.983 | Br 84% |
| 39 | 2.97 to 3.03 | 0.28 | 0.04 | 0.981 | Br 75% |
| 40 | 2.99 to 3.11 | 0.42 | 0.08 | 0.980 | Br 87% |
| 41 | 3.15 to 3.20 | 0.24 | 0.04 | 0.979 | Br 84% |
| 42 | 3.18 to 3.26 | 0.31 | 0.06 | 0.978 | Br 87% |
| 43 | 3.23 to 3.29 | 0.26 | 0.05 | 0.978 | Br 77% |
| 44 | 3.27 to 3.33 | 0.24 | 0.04 | 0.977 | Br 86% |
| 45 | 3.31 to 3.35 | 0.31 | 0.04 | 0.977 | Br 88% |
| 46 | 3.36 to 3.40 | 0.34 | 0.05 | 0.976 | Br 90% |
| 47 | 3.38 to 3.42 | 0.33 | 0.07 | 0.976 | Br 85% |
| 48 | 3.41 to 3.46 | 0.36 | 0.11 | 0.975 | Br 85% |
| 49 | 3.42 to 3.49 | 0.34 | 0.15 | 0.975 | Br 77% |
| 50 | 3.55 to 3.66 | 0.69 | 0.03 | 0.973 | Br 90% |
| 51 | 3.65 to 3.77 | 0.43 | 0.07 | 0.971 | Br 99% |
| 52 | 3.83 to 3.87 | 0.51 | 0.08 | 0.969 | Br 85% |
| 53 | 3.86 to 3.93 | 0.44 | 0.07 | 0.968 | Br 93% |
| 54 | 3.92 to 4.17 | 0.58 | 0.03 | 0.966 | Br 84% |
| 55 | 4.18 to 4.26 | 0.55 | 0.02 | 0.963 | Br 96% |
| 56 | 4.39 to 4.52 | 0.45 | 0.02 | 0.959 | Br 86% |
| 57 | 4.45 to 4.65 | 0.48 | 0.03 | 0.957 | Br 88% |
| 58 | 4.52 to 4.67 | 0.45 | 0.04 | 0.956 | Br 93% |
| 59 | 4.64 to 4.73 | 0.44 | 0.04 | 0.955 | Br 97% |
| 60 | 4.75 to 4.88 | 0.37 | 0.03 | 0.952 | Br 95% |
| 61 | 4.83 to 5.04 | 0.39 | 0.03 | 0.950 | Br 96% |
| 62 | 5.05 to 5.16 | 0.39 | 0.08 | 0.946 | Br 91% |
| 63 | 5.07 to 5.19 | 0.40 | 0.07 | 0.946 | Br 90% |
| 64 | 5.14 to 5.30 | 0.44 | 0.05 | 0.944 | Br 87% |
| 65 | 5.33 to 5.56 | 0.44 | 0.02 | 0.939 | Br 75% |
| 66 | 5.57 to 5.81 | 0.43 | 0.03 | 0.934 | Br 67% |
| 67 | 6.34 to 6.65 | 0.17 | 0.03 | 0.913 | Br 71% |
| 68 | 6.58 to 6.68 | 0.16 | 0.01 | 0.911 | Br 84% |
| 69 | 6.64 to 6.73 | 0.17 | 0.02 | 0.910 | Br 82% |
| 70 | 6.69 to 7.04 | 0.19 | 0.03 | 0.907 | Br 61% |
| 71 | 6.94 to 7.25 | 0.04 | 0.02 | 0.899 | Br 62% |
| 72 | 7.18 to 7.46 | 0.05 | 0.04 | 0.892 | Br 60% |
| 73 | 7.23 to 7.55 | 0.08 | 0.05 | 0.890 | Br 62% |
| 74 | 7.44 to 7.63 | 0.13 | 0.02 | 0.887 | Br 64% |
| 75 | 7.51 to 7.72 | 0.16 | 0.02 | 0.886 | Br 68% |
| 76 | 7.56 to 7.77 | 0.16 | 0.02 | 0.884 | Br 67% |
| 77 | 7.65 to 7.89 | 0.17 | 0.02 | 0.881 | Br 67% |
| 78 | 7.77 to 8.00 | 0.18 | 0.01 | 0.877 | Br 64% |
| 79 | 7.91 to 8.05 | 0.19 | 0.01 | 0.875 | Br 68% |
| 80 | 7.98 to 8.25 | 0.19 | 0.02 | 0.872 | Br 64% |
| 81 | 8.03 to 8.50 | 0.18 | 0.03 | 0.866 | Br 59% |

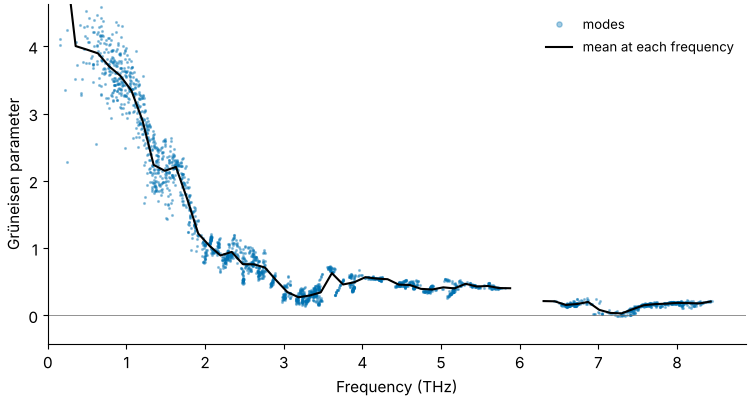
The volume Grüneisen parameters of 2,500 modes of S6 picked at random from the mesh, of which 6 lie outside the plot. A positive one softens as the crystal swells. Modes with a negative one hold 0.2% of the heat capacity at 300 K.

#### Expansion to first order

Warming at a fixed cell builds up a thermal pressure, positive in compression, whose slope with temperature is Σ c·γᵢ/V over the modes, where c is a mode's heat capacity. Letting the cell yield turns that into α = S·Σ c·γ/V. At 300 K, Cv = 2.8913 k per atom and V = 30.676 Å³ per atom, so Cv/V = 1.3013 MPa/K.

| Direction | γ, weighted by heat capacity | Thermal pressure's slope (MPa/K) | α (10⁻⁶/K) |
| --- | --- | --- | --- |
| xx | 1.183 | 1.539 | 41.03 |
| yy | 1.077 | 1.401 | 41.08 |
| zz | 1.235 | 1.607 | 35.72 |
| yz | 0.101 | 0.132 | 12.71 |
| xz | −0.005 | −0.006 | 0.95 |
| xy | 0.042 | 0.055 | 13.69 |

The first three add up to a volume coefficient of 117.8×10⁻⁶/K, and the shears are engineering strains. The tensor's principal values are 30.2, 38.0, 49.7×10⁻⁶/K. Zero-point motion alone swells the static cell by 0.51% in volume. The heat capacity at constant pressure adds T·V·α·C·α, which is 0.1203 k per atom at 300 K.

| T (K) | γ = αBV/Cv | α along a (10⁻⁶/K) | along b | along c | α volume | Volume over the static one (%) | Cp (J/(K mol of atoms)) |
| --- | --- | --- | --- | --- | --- | --- | --- |
| 30 | 2.290 | 26.92 | 27.97 | 19.74 | 72.97 | 0.617 | 7.527 |
| 40 | 1.968 | 30.82 | 32.37 | 23.99 | 85.18 | 0.696 | 10.240 |
| 50 | 1.763 | 33.26 | 35.20 | 26.88 | 93.13 | 0.786 | 12.523 |
| 75 | 1.483 | 36.63 | 39.04 | 30.94 | 104.18 | 1.034 | 16.709 |
| 100 | 1.349 | 38.32 | 40.85 | 32.90 | 109.57 | 1.302 | 19.378 |
| 125 | 1.276 | 39.28 | 41.84 | 33.97 | 112.55 | 1.580 | 21.109 |
| 150 | 1.233 | 39.87 | 42.42 | 34.60 | 114.36 | 1.864 | 22.271 |
| 200 | 1.187 | 40.52 | 43.05 | 35.29 | 116.32 | 2.441 | 23.683 |
| 250 | 1.165 | 40.85 | 43.36 | 35.63 | 117.28 | 3.025 | 24.498 |
| 300 | 1.152 | 41.03 | 43.53 | 35.82 | 117.83 | 3.613 | 25.040 |
| 350 | 1.144 | 41.15 | 43.64 | 35.93 | 118.16 | 4.203 | 25.443 |
| 400 | 1.139 | 41.22 | 43.71 | 36.01 | 118.39 | 4.795 | 25.768 |
| 450 | 1.136 | 41.27 | 43.76 | 36.06 | 118.54 | 5.387 | 26.046 |

Under 30 K the mesh is too coarse for the few modes that count. By 500 K the strain from warming has passed 1.7% in the mean or 3% in one direction, and a theory of first order gives no value.

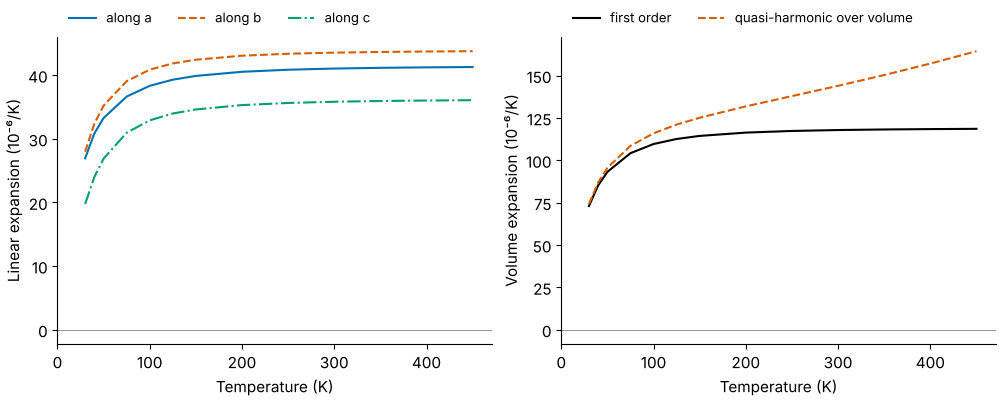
The coefficients of thermal expansion of S6, along the conventional cell's axes to first order (left) and of its volume (right). The first-order curves end before the strain from warming passes 1.7% in the mean or 3% in one direction. The quasi-harmonic curve ends where its least free energy leaves the volumes in the fit, or at 1,000 K.

#### The quasi-harmonic approximation over volume

At each of these volumes the cell's shape and the atoms were relaxed in the static potential, and the phonons were calculated again. Energies are in meV per atom, the static one being measured from the static minimum.

| Change (%) | Volume (Å³/atom) | Static energy | Static pressure (GPa) | Lowest mode (THz) | Mean (THz) | Phonons' free energy at 0 K | 300 K | 600 K | 900 K | In the fit |
| --- | --- | --- | --- | --- | --- | --- | --- | --- | --- | --- |
| −3.5 | 29.603 | 1.68 | 0.532 | 0.08i | 3.642 | 22.59 | −56.62 | −222.97 | −429.40 | yes |
| −2.0 | 30.063 | 0.52 | 0.282 | 0.12i | 3.608 | 22.38 | −57.98 | −225.66 | −433.43 | yes |
| −1.0 | 30.369 | 0.13 | 0.134 | 0.13i | 3.586 | 22.25 | −58.88 | −227.44 | −436.09 | yes |
| 0.0 | 30.676 | 0.00 | 0.000 | 0.14i | 3.565 | 22.12 | −59.76 | −229.17 | −438.68 | yes |
| 1.0 | 30.983 | 0.12 | −0.121 | 0.15i | 3.546 | 22.00 | −60.63 | −230.91 | −441.28 | yes |
| 2.0 | 31.290 | 0.46 | −0.230 | 0.17i | 3.528 | 21.88 | −61.44 | −232.51 | −443.68 | yes |
| 3.5 | 31.750 | 1.33 | −0.373 | 0.17i | 3.502 | 21.73 | −62.68 | −234.97 | −447.37 | yes |
| 5.0 | 32.210 | 2.58 | −0.494 | 0.18i | 3.479 | 21.58 | −63.86 | −237.31 | −450.85 | yes |
| 7.0 | 32.824 | 4.73 | −0.626 | 0.19i | 3.451 | 21.41 | −65.43 | −240.41 | −455.48 | yes |
| 9.5 | 33.590 | 8.04 | −0.748 | 0.22i | 3.420 | 21.22 | −67.26 | −244.01 | −460.84 | no |

Modes that are imaginary or under 0.1 THz are left out of the sums, and take their entropy with them. So the fit uses the longest run of volumes round the static one in which a real lowest mode keeps a third of its frequency, the share that is left out changes by under 0.05%, the cell relaxed, and the results lie on smooth curves.

The static energy is fitted by a third-order Birch–Murnaghan curve, which gives the calculated pressures within 0.01 GPa, and the phonons' free energy by a parabola, which misses it at 300 K by at most 0.020 meV per atom. Their sum F is least at the equilibrium volume. There B = V·∂²F/∂V², α = (∂s/∂V)/B with s the entropy, and Cp = Cv + T·V·B·α².

| T (K) | Volume (Å³/atom) | B (GPa) | α volume (10⁻⁶/K) | The same to first order | Cp (J/(K mol of atoms)) |
| --- | --- | --- | --- | --- | --- |
| 0 | 30.8321 | 12.5 | 0.0 | 0.0 | 0.000 |
| 50 | 30.9191 | 12.1 | 95.5 | 93.1 | 12.579 |
| 75 | 30.9988 | 11.9 | 108.5 | 104.2 | 16.760 |
| 100 | 31.0858 | 11.6 | 115.9 | 109.6 | 19.427 |
| 125 | 31.1784 | 11.3 | 121.1 | 112.6 | 21.158 |
| 150 | 31.2742 | 11.1 | 125.1 | 114.4 | 22.324 |
| 200 | 31.4763 | 10.5 | 131.8 | 116.3 | 23.753 |
| 250 | 31.6889 | 10.0 | 137.9 | 117.3 | 24.600 |
| 300 | 31.9128 | 9.5 | 143.9 | 117.8 | 25.188 |
| 350 | 32.1487 | 8.9 | 150.3 | 118.2 | 25.651 |
| 400 | 32.3967 | 8.4 | 157.1 | 118.4 | 26.051 |
| 450 | 32.6576 | 7.9 | 164.4 | 118.5 | 26.422 |

By 500 K the least free energy has left the volumes in the fit, and no value is given.

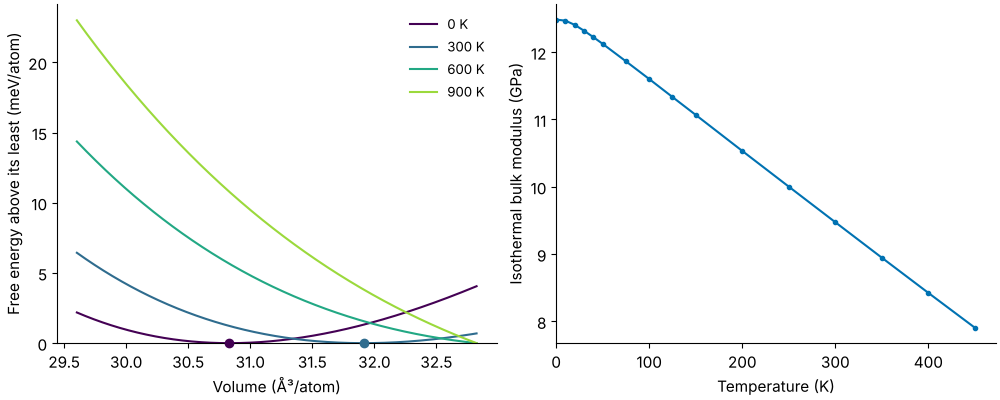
The fitted quasi-harmonic free energy of S6 against volume, each curve measured from its own lowest value, with a dot on each minimum that lies inside the range (left). The bulk modulus is the curvature at the minimum (right).

#### Error bars

The first-order calculation was repeated with a supercell of 567 atoms, a mesh of 10×10×2 and strains of ±1.0%. Its lowest mode is 0.14i THz. At 300 K the two runs give the following.

| Run | α along a (10⁻⁶/K) | along b | along c | α volume | γ = αBV/Cv | Static B (GPa) | Cp (J/(K mol of atoms)) | Entropy (J/(K mol of atoms)) |
| --- | --- | --- | --- | --- | --- | --- | --- | --- |
| Main | 41.03 | 43.53 | 35.82 | 117.83 | 1.15 | 12.72 | 25.04 | 45.08 |
| Repeated | 40.84 | 43.39 | 37.31 | 118.65 | 1.16 | 12.76 | 25.05 | 45.08 |

The fit over volume was repeated without an outer volume.

| Fit | B (GPa) | α volume (10⁻⁶/K) |
| --- | --- | --- |
| All volumes | 9.47 | 143.93 |
| Without the smallest | 9.47 | 143.94 |
| Without the largest | 9.57 | 141.58 |

| Value | Source | Arithmetic | Change |
| --- | --- | --- | --- |
| Volume expansion, first order (10⁻⁶/K) | supercell, mesh and strain | 118.65 − 117.83 | 0.82 |
| Volume expansion, first order (10⁻⁶/K) | the two theories | 143.93 − 117.83 | 26.10 |
| Volume expansion, quasi-harmonic over volume (10⁻⁶/K) | the two theories | 117.83 − 143.93 | −26.10 |
| Volume expansion, quasi-harmonic over volume (10⁻⁶/K) | the fit's range | 141.58 − 143.93 | −2.35 |
| Grüneisen parameter, αBV/Cv | supercell, mesh and strain | 1.16 − 1.15 | 0.01 |
| Grüneisen parameter, αBV/Cv | the two theories | 26.10 × 0.0098, which is BV/Cv in 10⁶ K | 0.26 |
| Cp (J/(K mol of atoms)) | supercell, mesh and strain | 25.05 − 25.04 | 0.01 |
| Cp (J/(K mol of atoms)) | the expansion's bar | 2 × 26.11/117.83 × 1.00, which is Cp − Cv | 0.44 |
| Vibrational entropy (J/(K mol of atoms)) | supercell, mesh and strain | 45.08 − 45.08 | 0.00 |
| Static bulk modulus (GPa) | supercell, mesh and strain | 12.76 − 12.72 | 0.04 |
| Bulk modulus, quasi-harmonic over volume (GPa) | the fit's range | 9.57 − 9.47 | 0.10 |

A value's bar is the root of the sum of the squares of its changes, and at least one in the last place that is printed.

### The polymorph's values

| At 300 K | Value | Error bar | The bar covers |
| --- | --- | --- | --- |
| Volume expansion, first order (10⁻⁶/K) | 117.8 | ±26.1 | supercell, mesh and strain; the two theories |
| Volume expansion, quasi-harmonic over volume (10⁻⁶/K) | 143.9 | ±26.2 | the two theories; the fit's range |
| Grüneisen parameter, αBV/Cv | 1.15 | ±0.26 | supercell, mesh and strain; the two theories |
| Cp (J/(K mol of atoms)) | 25.04 | ±0.44 | supercell, mesh and strain; the expansion's bar |
| Vibrational entropy (J/(K mol of atoms)) | 45.08 | ±0.01 | supercell, mesh and strain |
| Static bulk modulus (GPa) | 12.7 | ±0.1 | supercell, mesh and strain |
| Bulk modulus, quasi-harmonic over volume (GPa) | 9.5 | ±0.1 | the fit's range |
| Cp (J/(g K)) | 0.265 | ±0.005 | supercell, mesh and strain; the expansion's bar |
| Debye temperature of the hot limit, from the mean square frequency (K) | 261 | not calculated | nothing |

The linear expansion of S6 at 300 K, to first order and in 10⁻⁶/K, is:

| Run | Along a | Along b | Along c | Least principal value | Middle | Greatest |
| --- | --- | --- | --- | --- | --- | --- |
| Main | 41.0 | 43.5 | 35.8 | 30.2 | 38.0 | 49.7 |
| Repeated with other settings | 40.8 | 43.4 | 37.3 | 30.0 | 39.0 | 49.6 |

No bar covers anharmonicity beyond the quasi-harmonic level or the functional's error. With the force constants interpolated between the supercell's own wave vectors, S6 has imaginary modes down to 0.15i THz, which are left out of any sum that meets them. At q = (0, 1/8, −1/8) in the conventional cell's reciprocal axes, interpolation gives 0.15i THz, and a supercell that holds that wave vector gives 0.18 THz. So that mode is an artefact of the interpolation. No separate long-range electric term is added to the phonons, so the splitting of longitudinal from transverse optical modes is missing at Γ and rough near it. Values above room temperature assume that the phase survives.

## Thermal conductivity of the lattice of polymorph S6

The phonons here are calculated in the learned interatomic potential that was used for the structure search.

Phonons carry heat in two ways. Each mode travels as a particle until it is scattered, which gives κ = Σ c·v·v·τ/V from its heat capacity c, group velocity v and lifetime τ. Where branches lie closer together than their widths, heat also passes between them like a wave. That second part, the coherence, comes from the terms of the Green–Kubo formula that join two different branches at one wave vector, each weighted by a Lorentzian of their difference in frequency with the sum of their widths. It is negligible in simple crystals, but its share grows with temperature, and it can dominate in large or soft cells. Both need the modes' widths, and so the cubic part of the energy.

### Polymorph S6

The structure (27 atoms in the primitive cell) is at rest in the potential, and its harmonic constants come from a supercell of 1404 atoms.

#### How anharmonic it is

Six supercells were drawn at each temperature from the harmonic phonons' own distribution of displacements, with zero-point motion and without modes under 0.3 THz. The measure is the rms of the force that the harmonic constants miss, over the rms of the whole force. The test's supercell is smaller than the phonons', and has harmonic constants of its own. Perturbation theory is taken here to be rough where that passes 0.4.

| T (K) | All atoms | Se | Br | Lu | Ta |
| --- | --- | --- | --- | --- | --- |
| 100 | 0.158 | 0.150 | 0.159 | 0.194 | 0.152 |
| 300 | 0.267 | 0.204 | 0.280 | 0.294 | 0.246 |
| 600 | 0.380 | 0.265 | 0.394 | 0.381 | 0.360 |

#### Third-order force constants

Each atom of the primitive cell was moved by ±0.03 Å along each axis, together with each atom within 6.74 Å of it, in a supercell of 162 atoms. That took 48,708 supercells. From the force F on a third atom, Φ = −[F(+,+) − F(+,−) − F(−,+) + F(−,−)]/(4h²), where h is the step. The constants were kept for the 34,341 ordered sets of three atoms, the first in the primitive cell, that all lie within that range of one another. They should not depend on the order of the three, and averaging over the orders changed them by 0.56%. They should also sum to zero over any one atom, since moving the whole crystal costs nothing. The cut-off breaks that rule slightly, and restoring it changed them by 0.81%.

#### Widths

A mode decays into two others, or merges with one, at a rate given by the golden rule, and its width is that rate over 2π. The sum runs over a mesh of 192 wave vectors, of which 98 are distinct, with tetrahedra for the conservation of energy. Natural isotopes add a width that doesn't depend on temperature. Widths here are full widths in THz, and a lifetime is τ = 1/(2π × width). These are the optical modes at Γ. The rule fails for a mode that is wider than its frequency, and overstates the isotopes' width in a flat branch. No separate long-range electric term is added to the phonons, so the splitting of longitudinal from transverse optical modes is missing at Γ and rough near it.

| Mode | THz | Width at 100 K | 300 K | 600 K | From isotopes | Lifetime at 300 K (ps) |
| --- | --- | --- | --- | --- | --- | --- |
| 4 | 0.49 | 0.0047 | 0.0148 | 0.0297 | 0.0000 | 10.8 |
| 5 | 0.55 | 0.0044 | 0.0137 | 0.0276 | 0.0000 | 11.6 |
| 6 | 0.61 | 0.0099 | 0.0309 | 0.0620 | 0.0000 | 5.15 |
| 7 | 0.65 | 0.0053 | 0.0164 | 0.0330 | 0.0000 | 9.68 |
| 8 | 0.86 | 0.0073 | 0.0228 | 0.0458 | 0.0000 | 6.96 |
| 9 | 0.88 | 0.0097 | 0.0300 | 0.0602 | 0.0000 | 5.30 |
| 10 | 1.00 | 0.0102 | 0.0322 | 0.0647 | 0.0001 | 4.93 |
| 11 | 1.11 | 0.0141 | 0.0458 | 0.0923 | 0.0001 | 3.47 |
| 12 | 1.16 | 0.0124 | 0.0387 | 0.0778 | 0.0001 | 4.10 |
| 13 | 1.22 | 0.0128 | 0.0407 | 0.0819 | 0.0006 | 3.86 |
| 14 | 1.31 | 0.0142 | 0.0444 | 0.0891 | 0.0003 | 3.57 |
| 15 | 1.39 | 0.0131 | 0.0416 | 0.0838 | 0.0004 | 3.79 |
| 16 | 1.40 | 0.0166 | 0.0523 | 0.1051 | 0.0003 | 3.03 |
| 17 | 1.49 | 0.0171 | 0.0538 | 0.1082 | 0.0004 | 2.94 |
| 18 | 1.57 | 0.0257 | 0.0813 | 0.1634 | 0.0011 | 1.93 |
| 19 | 1.61 | 0.0177 | 0.0552 | 0.1109 | 0.0010 | 2.83 |
| 20 | 1.69 | 0.0290 | 0.0900 | 0.1806 | 0.0005 | 1.76 |
| 21 | 1.78 | 0.0245 | 0.0780 | 0.1570 | 0.0003 | 2.03 |
| 22 | 1.80 | 0.0274 | 0.0855 | 0.1718 | 0.0018 | 1.82 |
| 23 | 1.84 | 0.0303 | 0.1014 | 0.2053 | 0.0000 | 1.57 |
| 24 | 2.01 | 0.0195 | 0.0603 | 0.1210 | 0.0006 | 2.61 |
| 25 | 2.07 | 0.0304 | 0.0940 | 0.1887 | 0.0047 | 1.61 |
| 26 | 2.17 | 0.0338 | 0.1060 | 0.2130 | 0.0014 | 1.48 |
| 27 | 2.20 | 0.0183 | 0.0585 | 0.1179 | 0.0001 | 2.71 |
| 28 | 2.24 | 0.0258 | 0.0816 | 0.1643 | 0.0012 | 1.92 |
| 29 | 2.29 | 0.0314 | 0.0985 | 0.1980 | 0.0015 | 1.59 |
| 30 | 2.38 | 0.0485 | 0.1503 | 0.3016 | 0.0004 | 1.06 |
| 31 | 2.45 | 0.0295 | 0.0906 | 0.1816 | 0.0001 | 1.76 |
| 32 | 2.48 | 0.0201 | 0.0616 | 0.1235 | 0.0080 | 2.29 |
| 33 | 2.58 | 0.0317 | 0.1042 | 0.2104 | 0.0005 | 1.52 |
| 34 | 2.60 | 0.0287 | 0.0877 | 0.1759 | 0.0009 | 1.79 |
| 35 | 2.64 | 0.0165 | 0.0519 | 0.1045 | 0.0009 | 3.01 |
| 36 | 2.68 | 0.0255 | 0.0784 | 0.1573 | 0.0027 | 1.96 |
| 37 | 2.72 | 0.0286 | 0.0872 | 0.1747 | 0.0007 | 1.81 |
| 38 | 2.85 | 0.0152 | 0.0457 | 0.0915 | 0.0029 | 3.27 |
| 39 | 3.00 | 0.0316 | 0.0996 | 0.2003 | 0.0022 | 1.56 |
| 40 | 3.03 | 0.0270 | 0.0843 | 0.1695 | 0.0010 | 1.87 |
| 41 | 3.20 | 0.0193 | 0.0580 | 0.1161 | 0.0002 | 2.74 |
| 42 | 3.24 | 0.0153 | 0.0478 | 0.0961 | 0.0035 | 3.10 |
| 43 | 3.27 | 0.0214 | 0.0643 | 0.1288 | 0.0037 | 2.34 |
| 44 | 3.29 | 0.0254 | 0.0864 | 0.1754 | 0.0010 | 1.82 |
| 45 | 3.33 | 0.0273 | 0.0835 | 0.1675 | 0.0035 | 1.83 |
| 46 | 3.37 | 0.0255 | 0.0803 | 0.1615 | 0.0060 | 1.85 |
| 47 | 3.38 | 0.0304 | 0.0911 | 0.1823 | 0.0034 | 1.68 |
| 48 | 3.43 | 0.0169 | 0.0511 | 0.1023 | 0.0013 | 3.04 |
| 49 | 3.50 | 0.0214 | 0.0643 | 0.1287 | 0.0000 | 2.48 |
| 50 | 3.60 | 0.0433 | 0.1381 | 0.2781 | 0.0066 | 1.10 |
| 51 | 3.77 | 0.0400 | 0.1158 | 0.2308 | 0.0000 | 1.37 |
| 52 | 3.81 | 0.0270 | 0.0893 | 0.1807 | 0.0000 | 1.78 |
| 53 | 3.86 | 0.0236 | 0.0728 | 0.1460 | 0.0074 | 1.99 |
| 54 | 3.95 | 0.0318 | 0.1035 | 0.2094 | 0.0035 | 1.49 |
| 55 | 4.18 | 0.0443 | 0.1338 | 0.2680 | 0.0003 | 1.19 |
| 56 | 4.46 | 0.0321 | 0.1099 | 0.2230 | 0.0111 | 1.32 |
| 57 | 4.57 | 0.0445 | 0.1299 | 0.2594 | 0.0031 | 1.20 |
| 58 | 4.65 | 0.0577 | 0.1672 | 0.3335 | 0.0724 | 0.664 |
| 59 | 4.71 | 0.0338 | 0.1004 | 0.2008 | 0.0011 | 1.57 |
| 60 | 4.88 | 0.0796 | 0.2315 | 0.4619 | 0.0168 | 0.641 |
| 61 | 5.04 | 0.0244 | 0.0735 | 0.1472 | 0.0007 | 2.14 |
| 62 | 5.05 | 0.0457 | 0.1328 | 0.2650 | 0.0008 | 1.19 |
| 63 | 5.12 | 0.0580 | 0.1614 | 0.3206 | 0.0201 | 0.877 |
| 64 | 5.27 | 0.0313 | 0.0887 | 0.1764 | 0.0030 | 1.74 |
| 65 | 5.53 | 0.0176 | 0.0508 | 0.1012 | 0.0019 | 3.02 |
| 66 | 5.64 | 0.0296 | 0.0832 | 0.1655 | 0.0024 | 1.86 |
| 67 | 6.33 | 0.0582 | 0.1568 | 0.3101 | 0.0000 | 1.02 |
| 68 | 6.62 | 0.0258 | 0.0693 | 0.1371 | 0.0246 | 1.70 |
| 69 | 6.68 | 0.0379 | 0.0996 | 0.1964 | 0.0164 | 1.37 |
| 70 | 6.73 | 0.0609 | 0.1599 | 0.3153 | 0.0094 | 0.940 |
| 71 | 6.95 | 0.0198 | 0.0527 | 0.1042 | 0.0035 | 2.83 |
| 72 | 7.16 | 0.0159 | 0.0425 | 0.0839 | 0.0008 | 3.67 |
| 73 | 7.23 | 0.0197 | 0.0520 | 0.1025 | 0.0046 | 2.81 |
| 74 | 7.46 | 0.0204 | 0.0528 | 0.1039 | 0.0127 | 2.43 |
| 75 | 7.52 | 0.0223 | 0.0580 | 0.1141 | 0.0135 | 2.23 |
| 76 | 7.59 | 0.0110 | 0.0298 | 0.0589 | 0.0124 | 3.77 |
| 77 | 7.65 | 0.0112 | 0.0299 | 0.0590 | 0.0110 | 3.89 |
| 78 | 7.84 | 0.0078 | 0.0208 | 0.0412 | 0.0034 | 6.58 |
| 79 | 8.01 | 0.0075 | 0.0193 | 0.0380 | 0.0202 | 4.03 |
| 80 | 8.02 | 0.0052 | 0.0136 | 0.0267 | 0.0175 | 5.12 |
| 81 | 8.04 | 0.0128 | 0.0326 | 0.0640 | 0.0086 | 3.86 |

Over the whole mesh at 300 K, with the branches numbered by frequency and the means weighted by heat capacity:

| Branch | Mean THz | Heat capacity (kJ/(m³ K)) | Mean speed (km/s) | Mean width (THz) | Particle conductivity (mW/(m K)) |
| --- | --- | --- | --- | --- | --- |
| 1 | 0.53 | 16.6 | 0.889 | 0.0199 | 108.6 |
| 2 | 0.60 | 16.6 | 0.737 | 0.0216 | 46.2 |
| 3 | 0.68 | 16.6 | 0.677 | 0.0237 | 33.5 |
| 4 | 0.74 | 16.6 | 0.616 | 0.0246 | 22.0 |
| 5 | 0.80 | 16.6 | 0.547 | 0.0257 | 22.9 |
| 6 | 0.87 | 16.6 | 0.478 | 0.0263 | 11.6 |
| 7 | 0.92 | 16.6 | 0.486 | 0.0274 | 12.1 |
| 8 | 0.97 | 16.6 | 0.309 | 0.0291 | 4.0 |
| 9 | 1.02 | 16.6 | 0.347 | 0.0311 | 4.7 |
| 10 | 1.07 | 16.6 | 0.272 | 0.0326 | 2.5 |
| 11 | 1.13 | 16.6 | 0.192 | 0.0384 | 1.0 |
| 12 | 1.19 | 16.6 | 0.140 | 0.0405 | 0.6 |
| 13 | 1.24 | 16.6 | 0.178 | 0.0445 | 0.9 |
| 14 | 1.29 | 16.6 | 0.215 | 0.0474 | 1.4 |
| 15 | 1.35 | 16.6 | 0.127 | 0.0515 | 0.3 |
| 16 | 1.39 | 16.6 | 0.152 | 0.0586 | 0.4 |
| 17 | 1.48 | 16.6 | 0.172 | 0.0582 | 0.7 |
| 18 | 1.55 | 16.6 | 0.161 | 0.0723 | 0.4 |
| 19 | 1.59 | 16.6 | 0.138 | 0.0738 | 0.3 |
| 20 | 1.65 | 16.6 | 0.137 | 0.0908 | 0.2 |
| 21 | 1.73 | 16.6 | 0.161 | 0.0817 | 0.4 |
| 22 | 1.81 | 16.6 | 0.089 | 0.0728 | 0.2 |
| 23 | 1.88 | 16.5 | 0.208 | 0.0746 | 0.7 |
| 24 | 1.98 | 16.5 | 0.192 | 0.0635 | 0.7 |
| 25 | 2.07 | 16.5 | 0.061 | 0.0925 | 0.0 |
| 26 | 2.13 | 16.5 | 0.155 | 0.0931 | 0.3 |
| 27 | 2.19 | 16.5 | 0.123 | 0.0707 | 0.2 |
| 28 | 2.25 | 16.5 | 0.085 | 0.0790 | 0.1 |
| 29 | 2.29 | 16.5 | 0.068 | 0.0836 | 0.1 |
| 30 | 2.34 | 16.5 | 0.120 | 0.0931 | 0.2 |
| 31 | 2.39 | 16.5 | 0.151 | 0.0913 | 0.2 |
| 32 | 2.48 | 16.5 | 0.078 | 0.0714 | 0.1 |
| 33 | 2.53 | 16.4 | 0.180 | 0.0841 | 0.4 |
| 34 | 2.57 | 16.4 | 0.183 | 0.0791 | 0.5 |
| 35 | 2.62 | 16.4 | 0.129 | 0.0890 | 0.2 |
| 36 | 2.68 | 16.4 | 0.065 | 0.0750 | 0.1 |
| 37 | 2.74 | 16.4 | 0.105 | 0.0937 | 0.1 |
| 38 | 2.86 | 16.4 | 0.072 | 0.0476 | 0.1 |
| 39 | 3.00 | 16.4 | 0.080 | 0.1238 | 0.1 |
| 40 | 3.05 | 16.3 | 0.153 | 0.0757 | 0.4 |
| 41 | 3.17 | 16.3 | 0.062 | 0.0655 | 0.1 |
| 42 | 3.23 | 16.3 | 0.095 | 0.0536 | 0.2 |
| 43 | 3.25 | 16.3 | 0.085 | 0.0583 | 0.1 |
| 44 | 3.30 | 16.3 | 0.080 | 0.0680 | 0.1 |
| 45 | 3.34 | 16.3 | 0.066 | 0.0742 | 0.1 |
| 46 | 3.38 | 16.3 | 0.074 | 0.0820 | 0.1 |
| 47 | 3.40 | 16.3 | 0.076 | 0.0819 | 0.1 |
| 48 | 3.44 | 16.3 | 0.089 | 0.0757 | 0.1 |
| 49 | 3.46 | 16.2 | 0.089 | 0.0800 | 0.1 |
| 50 | 3.60 | 16.2 | 0.126 | 0.1598 | 0.1 |
| 51 | 3.71 | 16.2 | 0.122 | 0.1462 | 0.1 |
| 52 | 3.85 | 16.2 | 0.073 | 0.1285 | 0.0 |
| 53 | 3.89 | 16.1 | 0.080 | 0.0869 | 0.2 |
| 54 | 4.05 | 16.1 | 0.315 | 0.0964 | 1.2 |
| 55 | 4.22 | 16.1 | 0.118 | 0.1401 | 0.1 |
| 56 | 4.46 | 16.0 | 0.155 | 0.1299 | 0.2 |
| 57 | 4.53 | 16.0 | 0.210 | 0.1228 | 0.5 |
| 58 | 4.60 | 15.9 | 0.183 | 0.1583 | 0.3 |
| 59 | 4.66 | 15.9 | 0.089 | 0.2133 | 0.1 |
| 60 | 4.82 | 15.9 | 0.138 | 0.1237 | 0.3 |
| 61 | 4.90 | 15.8 | 0.232 | 0.1306 | 0.7 |
| 62 | 5.12 | 15.8 | 0.150 | 0.1429 | 0.3 |
| 63 | 5.14 | 15.8 | 0.138 | 0.1335 | 0.2 |
| 64 | 5.21 | 15.7 | 0.211 | 0.0958 | 0.5 |
| 65 | 5.45 | 15.7 | 0.268 | 0.1425 | 0.6 |
| 66 | 5.66 | 15.6 | 0.253 | 0.1041 | 0.6 |
| 67 | 6.56 | 15.2 | 0.282 | 0.1099 | 0.8 |
| 68 | 6.63 | 15.2 | 0.153 | 0.1104 | 0.2 |
| 69 | 6.69 | 15.2 | 0.142 | 0.1745 | 0.2 |
| 70 | 6.81 | 15.1 | 0.496 | 0.1735 | 2.0 |
| 71 | 7.11 | 15.0 | 0.373 | 0.0466 | 4.4 |
| 72 | 7.35 | 14.9 | 0.329 | 0.0665 | 2.1 |
| 73 | 7.43 | 14.8 | 0.364 | 0.0897 | 1.6 |
| 74 | 7.53 | 14.8 | 0.295 | 0.0659 | 1.6 |
| 75 | 7.60 | 14.8 | 0.274 | 0.0460 | 1.7 |
| 76 | 7.66 | 14.7 | 0.315 | 0.0463 | 2.2 |
| 77 | 7.75 | 14.7 | 0.422 | 0.0519 | 5.1 |
| 78 | 7.89 | 14.6 | 0.394 | 0.0655 | 3.3 |
| 79 | 7.97 | 14.6 | 0.235 | 0.0488 | 1.2 |
| 80 | 8.07 | 14.5 | 0.415 | 0.0469 | 3.8 |
| 81 | 8.27 | 14.4 | 0.628 | 0.0470 | 10.1 |

The heat capacity comes to 1.30 MJ/(m³ K), and the last column to 0.326 W/(m K). The mean mode moves at 0.22 km/s and has a width of 0.081 THz, against a mean spacing between branches of 8.50/81 = 0.10 THz. Weighted by the particle conductivity, the median speed is 1.18 km/s, the median lifetime 9.5 ps and the median mean free path 11 nm.

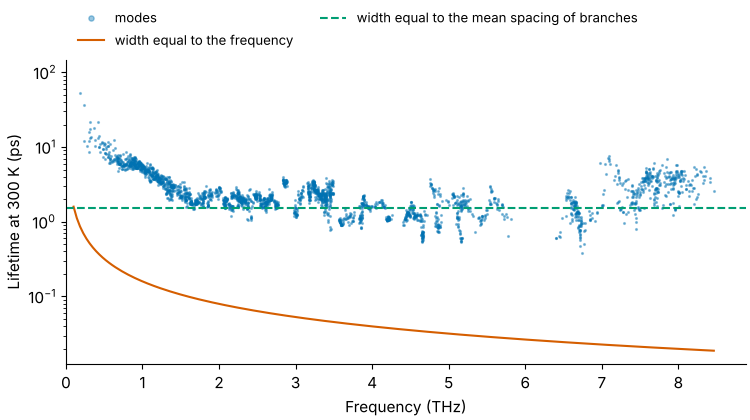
The lifetimes at 300 K of 2,500 modes of S6, picked at random from the mesh's distinct wave vectors. Modes below the dashed line overlap their neighbours, as do some above it where branches crowd. Below the solid line a mode would hardly oscillate, and none of those drawn lies there.

#### The conductivity

Conductivities are in W/(m K). x, y and z are the Cartesian axes in which the conventional cell's unit vectors are a = (1.000, 0.000, 0.000), b = (0.182, 0.983, 0.000), c = (0.110, −0.005, 0.994).

| T (K) | xx | yy | zz | yz | xz | xy | Mean as particles | Mean between branches | Mean in total | Width ÷ frequency, capped at 100%, mean by heat capacity |
| --- | --- | --- | --- | --- | --- | --- | --- | --- | --- | --- |
| 50 | 1.862 | 1.477 | 2.238 | 0.128 | −0.095 | 0.135 | 1.842 | 0.017 | 1.859 | 0.5% |
| 100 | 0.980 | 0.757 | 1.102 | 0.065 | −0.045 | 0.068 | 0.906 | 0.040 | 0.946 | 1.0% |
| 150 | 0.717 | 0.548 | 0.773 | 0.047 | −0.030 | 0.049 | 0.622 | 0.057 | 0.680 | 1.4% |
| 200 | 0.582 | 0.443 | 0.615 | 0.039 | −0.022 | 0.039 | 0.478 | 0.069 | 0.547 | 1.8% |
| 300 | 0.441 | 0.335 | 0.461 | 0.030 | −0.015 | 0.027 | 0.326 | 0.086 | 0.412 | 2.7% |
| 400 | 0.369 | 0.281 | 0.387 | 0.026 | −0.011 | 0.020 | 0.248 | 0.098 | 0.346 | 3.6% |
| 500 | 0.327 | 0.249 | 0.343 | 0.024 | −0.009 | 0.015 | 0.200 | 0.107 | 0.306 | 4.5% |
| 600 | 0.300 | 0.229 | 0.315 | 0.022 | −0.007 | 0.012 | 0.167 | 0.114 | 0.281 | 5.4% |
| 750 | 0.274 | 0.210 | 0.289 | 0.020 | −0.005 | 0.008 | 0.134 | 0.123 | 0.258 | 6.8% |
| 900 | 0.259 | 0.199 | 0.272 | 0.019 | −0.004 | 0.005 | 0.112 | 0.131 | 0.244 | 8.1% |

At 300 K the principal values are 0.321, 0.446 and 0.471, and the terms between branches give 21% of the mean. From 300 to 600 K the mean goes as T to the power −0.55, where particles with a classical heat capacity would give −1. The value at 50 K hangs on few modes, and is the least sure.

With the heat capacity C, the mean conductivity gives the diffusivity κ/C, which sets how fast a change of temperature spreads, and the effusivity √(κC), which sets how much heat a surface takes up.

| T (K) | κ (W/(m K)) | C (MJ/(m³ K)) | Diffusivity (mm²/s) | Effusivity (W √s/(m² K)) |
| --- | --- | --- | --- | --- |
| 100 | 0.946 | 1.03 | 0.916 | 990 |
| 300 | 0.412 | 1.30 | 0.317 | 730 |
| 600 | 0.281 | 1.34 | 0.210 | 610 |

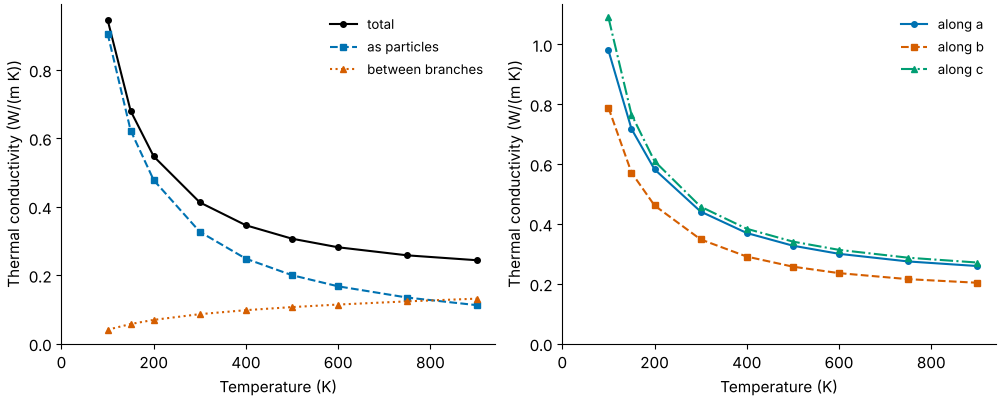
The lattice's thermal conductivity of S6, from the first run (on a mesh, with Lorentzian lines), as the mean over directions with its two parts (left), and in total along the conventional cell's axes (right).

#### Which phonons carry it

| Frequency (THz) | Particle conductivity at 300 K (mW/(m K)) |
| --- | --- |
| 0.00 to 0.43 | 131.3 |
| 0.43 to 0.85 | 114.4 |
| 0.85 to 1.28 | 25.0 |
| 1.28 to 1.70 | 3.6 |
| 1.70 to 2.13 | 2.0 |
| 2.13 to 2.55 | 1.5 |
| 2.55 to 2.98 | 1.0 |
| 2.98 to 3.40 | 1.1 |
| 3.40 to 3.83 | 0.5 |
| 3.83 to 4.26 | 1.5 |
| 4.26 to 4.68 | 1.0 |
| 4.68 to 5.11 | 1.3 |
| 5.11 to 5.53 | 1.2 |
| 5.53 to 5.96 | 0.8 |
| 5.96 to 6.38 | 0.0 |
| 6.38 to 6.81 | 1.6 |
| 6.81 to 7.23 | 6.3 |
| 7.23 to 7.66 | 7.6 |
| 7.66 to 8.08 | 12.1 |
| 8.08 to 8.51 | 12.8 |

| Mean free path up to (nm) | Share of the particle conductivity |
| --- | --- |
| 0.24 | 0.7% |
| 0.48 | 2.6% |
| 0.96 | 6.3% |
| 1.9 | 12.4% |
| 3.9 | 23.3% |
| 7.7 | 40.2% |
| 15 | 57.4% |
| 31 | 70.9% |
| 62 | 88.5% |
| 124 | 89.8% |

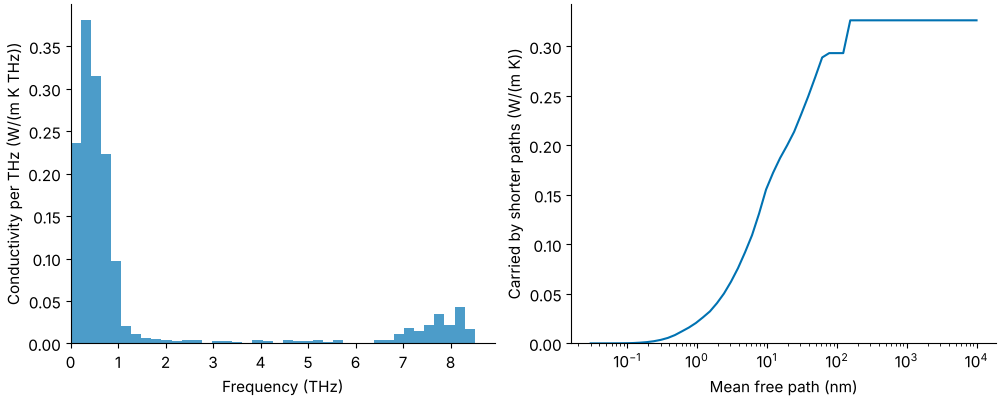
Which phonons of S6 carry the particle part of the conductivity at 300 K, by frequency (left) and accumulated over mean free path (right). Half of it comes from under 0.5 THz, and half from paths shorter than 11 nm.

Walls a distance L apart add a rate of about v/L to each mode. This is the mean conductivity with them, taking the terms between branches as unchanged, beside that of an isotopically pure crystal.

| T (K) | Large crystal | L = 10 nm | L = 30 nm | L = 100 nm | L = 1,000 nm | No isotopes |
| --- | --- | --- | --- | --- | --- | --- |
| 100 | 0.946 | 0.275 | 0.433 | 0.625 | 0.875 | 0.966 |
| 300 | 0.412 | 0.241 | 0.301 | 0.356 | 0.404 | 0.421 |
| 600 | 0.281 | 0.214 | 0.243 | 0.264 | 0.279 | 0.284 |

#### Convergence

At 300 K, as means over directions in W/(m K):

| Run | Wave vectors | Range of the constants (Å) | As particles | Between branches | Total |
| --- | --- | --- | --- | --- | --- |
| Main | 192 | 6.74 | 0.326 | 0.086 | 0.412 |
| Coarser mesh | 84 | 6.74 | 0.282 | 0.089 | 0.370 |
| Coarser mesh and shorter range | 84 | 5.53 | 0.244 | 0.091 | 0.335 |

The runs' differences give an error bar on the mean at 300 K. Where the finer mesh gives more, what a mesh misses is taken to go as its spacing.

| Source | Arithmetic | Change (W/(m K)) |
| --- | --- | --- |
| Mesh, carried on to an endless one | (0.412 − 0.370)/(∛(192/84) − 1) | 0.132 |
| Range of the constants | 0.335 − 0.370 | −0.035 |

The root of the sum of their squares is 0.137 W/(m K).

A finite mesh misses the longest sound waves, and relaxation times treat collisions that keep the crystal momentum as if they resisted the flow. Both tend to make the value too low, and leaving out four-phonon scattering and defects makes it too high.

### The polymorph's values

At 300 K the mean is 0.41 ± 0.14 W/(m K). That bar is the mean's alone, and covers the mesh and the range of the third-order constants, but those constants weren't tested against DFT for S6. It doesn't cover the harmonic supercell's size, four-phonon scattering, the shift of frequencies with temperature or defects, which may matter more.

At 300 K S6 conducts 0.441, 0.348 and 0.458 W/(m K) along its conventional axes a, b and c. Half of its particle part comes from mean free paths under 11 nm, and grains of 30 nm would bring the mean down to 0.301 W/(m K).

The formula for the coherence counts beating within one layer, chain or molecular unit as flow, even where no force joins that unit to the next. So it can overstate the conductivity across weak bonds, and with it the mean, which the bar doesn't cover. In S6 a coarser mesh changes the value at 300 K by −10%, so it isn't converged to better than that. With the force constants interpolated between the supercell's own wave vectors, S6 has imaginary modes down to 0.15i THz, which are left out of any sum that meets them. At q = (0, 1/8, −1/8) in the conventional cell's reciprocal axes, interpolation gives 0.15i THz, and a supercell that holds that wave vector gives 0.18 THz. So that mode is an artefact of the interpolation. No separate long-range electric term is added to the phonons, so the splitting of longitudinal from transverse optical modes is missing at Γ and rough near it. The values are for a perfect crystal, and assume that the phase survives at each temperature.



## Inelastic neutron scattering of polymorph S6

The phonons here are calculated in the learned interatomic potential that was used for the structure search.

A neutron that creates a phonon loses that phonon's energy, so the scattering at each momentum transfer Q maps the spectrum. For one mode of angular frequency ω and eigenvector e, the strength is |Σ b·exp(−Q·U·Q/2)·(Q·e)/√m|²·(n + 1)·ħ/(2ω). Σ runs over the primitive cell's N atoms, b is the natural element's coherent scattering length in pymatgen's table, U the atom's mean square displacement, m its mass and n the mode's occupation. The dynamical matrix is taken at Q with the atoms' positions in its phases, so e already holds the phase factor through which the atoms interfere. S(Q, E) is the sum of the strengths in an energy bin, averaged over the directions of Q, and divided by N and by the bin's width. Modes under 0.1 THz are left out.

### Polymorph S6

The phonons are the learned potential's, from a supercell of 1404 atoms. In each of 40 shells of Q, 0.25 1/Å thick, 100 vectors were drawn at random. The table gives S(Q, E) in thousandths of fm² per meV and atom, averaged over ranges of Q in 1/Å. Empty rows are skipped. Below the optical modes the scattering comes from few of the vectors, and is the least sure. Warming fills the low modes, but its thermal factor also weakens every one-phonon line, so the warm spectrum can lie under the cold one at high energies.

| Energy (meV) | 20 K, Q 0 to 2 | 20 K, Q 2 to 4 | 20 K, Q 4 to 6 | 20 K, Q 6 to 8 | 20 K, Q 8 to 10 | 300 K, Q 2 to 10 |
| --- | --- | --- | --- | --- | --- | --- |
| 0.0 to 0.9 | 0.9 | 6.7 | 38.0 | 65.0 | 51.2 | 181.4 |
| 0.9 to 1.8 | 4.2 | 33.5 | 227.0 | 205.9 | 343.0 | 694.5 |
| 1.8 to 2.7 | 7.1 | 153.6 | 360.0 | 600.8 | 851.6 | 1307.7 |
| 2.7 to 3.7 | 18.3 | 183.6 | 370.1 | 732.6 | 1004.9 | 1221.2 |
| 3.7 to 4.6 | 18.1 | 150.9 | 380.6 | 650.6 | 1031.9 | 976.4 |
| 4.6 to 5.5 | 14.2 | 126.0 | 301.5 | 544.6 | 870.9 | 671.3 |
| 5.5 to 6.4 | 10.7 | 93.0 | 207.9 | 383.6 | 549.0 | 399.9 |
| 6.4 to 7.3 | 9.5 | 76.3 | 188.2 | 344.0 | 508.6 | 297.8 |
| 7.3 to 8.2 | 6.2 | 46.7 | 124.9 | 223.9 | 339.7 | 197.7 |
| 8.2 to 9.1 | 6.5 | 52.8 | 124.1 | 244.2 | 334.4 | 181.7 |
| 9.1 to 10.0 | 7.8 | 59.3 | 164.5 | 284.0 | 398.7 | 200.9 |
| 10.0 to 11.0 | 6.4 | 56.4 | 143.3 | 248.2 | 363.7 | 174.9 |
| 11.0 to 11.9 | 4.1 | 33.0 | 85.7 | 157.5 | 225.8 | 102.8 |
| 11.9 to 12.8 | 2.4 | 25.0 | 63.2 | 105.4 | 160.7 | 69.2 |
| 12.8 to 13.7 | 5.0 | 42.3 | 106.8 | 182.3 | 271.0 | 103.8 |
| 13.7 to 14.6 | 6.8 | 50.3 | 125.1 | 212.2 | 322.2 | 113.7 |
| 14.6 to 15.5 | 3.4 | 17.6 | 45.7 | 85.9 | 131.3 | 48.9 |
| 15.5 to 16.4 | 3.5 | 22.8 | 58.8 | 98.8 | 148.1 | 59.9 |
| 16.4 to 17.4 | 1.2 | 8.3 | 20.2 | 41.0 | 55.6 | 23.3 |
| 17.4 to 18.3 | 1.1 | 7.2 | 18.7 | 35.2 | 52.4 | 20.1 |
| 18.3 to 19.2 | 2.9 | 20.3 | 52.0 | 95.7 | 138.6 | 54.7 |
| 19.2 to 20.1 | 2.8 | 18.3 | 45.6 | 86.0 | 133.3 | 47.3 |
| 20.1 to 21.0 | 1.3 | 8.6 | 21.3 | 35.9 | 60.0 | 20.9 |
| 21.0 to 21.9 | 3.2 | 16.6 | 47.4 | 85.5 | 128.9 | 45.3 |
| 21.9 to 22.8 | 1.0 | 4.5 | 12.4 | 24.4 | 36.2 | 11.9 |
| 22.8 to 23.8 | 1.3 | 4.9 | 14.4 | 25.3 | 41.3 | 13.2 |
| 23.8 to 24.7 | 0.1 | 0.6 | 1.7 | 2.8 | 4.9 | 1.6 |
| 25.6 to 26.5 | 0.0 | 0.2 | 0.9 | 1.3 | 1.5 | 0.6 |
| 26.5 to 27.4 | 1.3 | 8.0 | 17.4 | 32.2 | 51.4 | 14.4 |
| 27.4 to 28.3 | 2.2 | 12.2 | 30.2 | 53.0 | 81.4 | 22.6 |
| 28.3 to 29.2 | 0.8 | 3.1 | 9.1 | 16.5 | 28.3 | 7.6 |
| 29.2 to 30.1 | 0.9 | 3.2 | 10.6 | 18.4 | 28.0 | 7.2 |
| 30.1 to 31.1 | 2.1 | 7.9 | 24.2 | 46.1 | 65.9 | 17.7 |
| 31.1 to 32.0 | 2.6 | 11.4 | 33.9 | 67.5 | 89.8 | 24.1 |
| 32.0 to 32.9 | 1.7 | 6.5 | 21.3 | 38.3 | 51.9 | 14.1 |
| 32.9 to 33.8 | 1.5 | 6.3 | 19.1 | 33.7 | 52.8 | 12.7 |
| 33.8 to 34.7 | 0.6 | 2.3 | 7.3 | 13.3 | 20.0 | 4.8 |
| 34.7 to 35.6 | 0.1 | 0.3 | 1.1 | 2.5 | 4.3 | 0.8 |

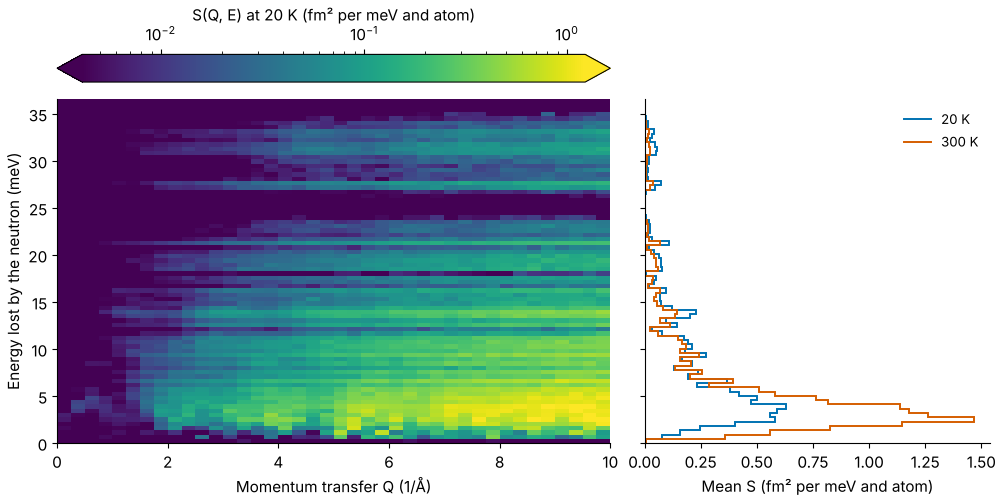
The coherent one-phonon scattering by a powder of S6 at 20 K (left, on a logarithmic scale), and its mean over Q from 2 to 10 1/Å at two temperatures (right). The speckle comes from sampling 100 vectors in each shell of Q.

These are the peaks of the mean spectrum at 20 K. A peak is a bin, 0.46 meV wide, that stands over three combined standard errors above the dip between it and any higher one. The search starts after the first bin that lies wholly above 0.1 THz, and at most the ten highest are listed.

| Energy (meV) | THz | S (fm² per meV and atom) | Standard error of S over ten batches of directions |
| --- | --- | --- | --- |
| 3.9 | 0.94 | 0.6320 | ±0.0160 |
| 6.6 | 1.60 | 0.3654 | ±0.0084 |
| 7.5 | 1.82 | 0.2375 | ±0.0043 |
| 8.5 | 2.04 | 0.2100 | ±0.0039 |
| 9.4 | 2.26 | 0.2724 | ±0.0068 |
| 10.3 | 2.49 | 0.2100 | ±0.0037 |
| 12.6 | 3.04 | 0.1460 | ±0.0026 |
| 13.9 | 3.37 | 0.2305 | ±0.0047 |
| 16.2 | 3.92 | 0.0967 | ±0.0032 |
| 21.2 | 5.14 | 0.1071 | ±0.0019 |

### Limits

The bars cover the sampling alone. Incoherent scattering, absorption, scattering by several phonons and the modes' widths are left out, as is which Q and E an instrument can reach. With the force constants interpolated between the supercell's own wave vectors, S6 has imaginary modes down to 0.15i THz, which are left out of any sum that meets them. At q = (0, 1/8, −1/8) in the conventional cell's reciprocal axes, interpolation gives 0.15i THz, and a supercell that holds that wave vector gives 0.18 THz. So that mode is an artefact of the interpolation. No separate long-range electric term is added to the phonons, so the splitting of longitudinal from transverse optical modes is missing at Γ and rough near it.

## Powder patterns and thermal motion of polymorph S6

DFT here is VASP in r²SCAN+rVV10.

The phonons here are calculated in the learned interatomic potential that was used for the structure search.

A powder pattern is how a laboratory would recognise the phase. The lines' places follow from the cell by Bragg's law, λ = 2d sin θ, and their strengths from the structure factor F = Σ f·exp(−2π² g·U·g)·exp(2πi g·r), summed over the atoms. Here g is the reciprocal vector of length 1/d, r an atom's place, U its tensor of mean square displacements, and f its scattering strength. For X-rays f starts at the atomic number and falls with sin θ/λ, and for neutrons it's a fixed length, which doesn't grow with the atomic number. Both come from standard tables for neutral, natural atoms. The wavelength is set to λ = 1.5406 Å (copper Kα₁) throughout.

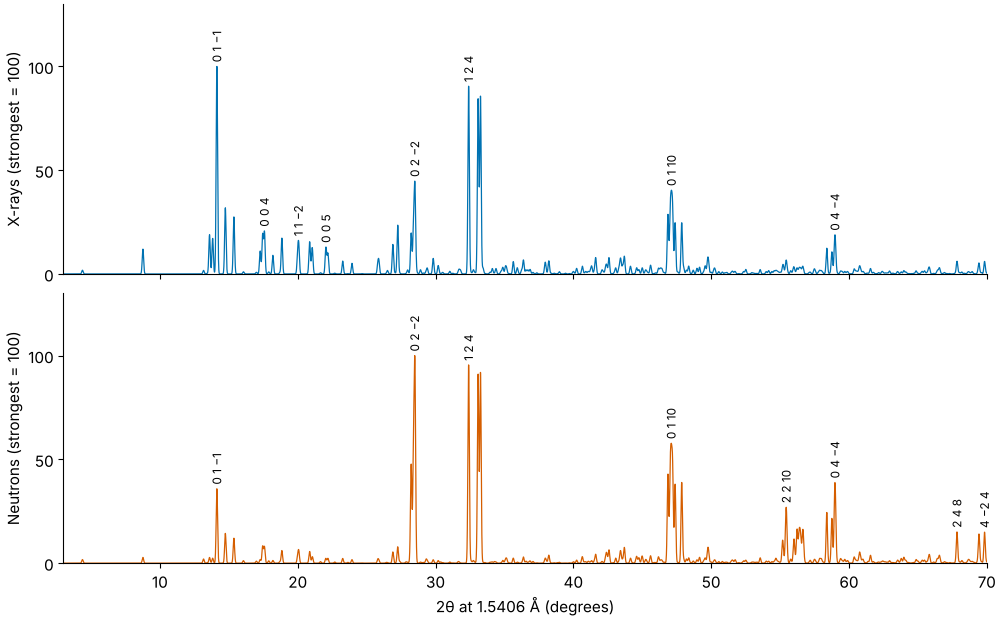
The calculated powder pattern of S6, for X-rays (top) and neutrons (bottom). Lines are given a full width of 0.12°, and some strong peaks are labelled, in the conventional cell of S6, by the reflection that adds the most at their top.

### Polymorph S6

DFT's static cell, in P1, has a = 6.579, b = 6.617 and c = 20.061 Å, with α = 89.0°, β = 83.6° and γ = 79.5°. The thermal strain comes from the learned potential's phonons in twelve strained cells. To first order it is the elastic compliance times Σ E·γ/V, where E is a mode's energy with its zero-point part, γ its Grüneisen tensor and V the volume. At 300 K that gives 1.26%, 1.33% and 1.10% along a, b and c. The cell then has a = 6.662, b = 6.706 and c = 20.282 Å, with α = 88.8°, β = 83.6° and γ = 79.2°, which is 3.7% larger in volume. The fractional coordinates are left as DFT's.

#### Thermal motion

An atom of mass m has U = Σ E·e·e*/(m·ω²), averaged over the mesh's wave vectors and summed over the branches, where E is a mode's energy with its zero-point part and e the atom's part of its eigenvector. These come from the learned potential's harmonic phonons, on a mesh of 12×12×4. A finite mesh misses a little of the longest waves' motion. At 300 K the distinct sites have the following, in Å², with B = 8π²U for the mean.

| Element and Wyckoff letter | x | y | z | Least U | Middle | Greatest | Mean U | B |
| --- | --- | --- | --- | --- | --- | --- | --- | --- |
| Se a | 0.0606 | 0.5132 | 0.9219 | 0.0171 | 0.0186 | 0.0189 | 0.0182 | 1.43 |
| Br a | 0.6118 | 0.9178 | 0.0756 | 0.0195 | 0.0369 | 0.0491 | 0.0352 | 2.78 |
| Br a | 0.7973 | 0.5323 | 0.6935 | 0.0177 | 0.0224 | 0.0367 | 0.0256 | 2.02 |
| Br a | 0.6776 | 0.7387 | 0.3808 | 0.0200 | 0.0356 | 0.0368 | 0.0308 | 2.43 |
| Br a | 0.5201 | 0.0685 | 0.2494 | 0.0169 | 0.0209 | 0.0314 | 0.0231 | 1.82 |
| Br a | 0.0153 | 0.1748 | 0.3368 | 0.0205 | 0.0361 | 0.0415 | 0.0327 | 2.58 |
| Br a | 0.5345 | 0.0990 | 0.7382 | 0.0180 | 0.0211 | 0.0384 | 0.0259 | 2.04 |
| Br a | 0.9018 | 0.3681 | 0.0199 | 0.0181 | 0.0365 | 0.0408 | 0.0318 | 2.51 |
| Br a | 0.9773 | 0.1924 | 0.8442 | 0.0173 | 0.0212 | 0.0383 | 0.0256 | 2.02 |
| Br a | 0.4426 | 0.2573 | 0.4199 | 0.0197 | 0.0327 | 0.0468 | 0.0331 | 2.61 |
| Br a | 0.0403 | 0.0214 | 0.6529 | 0.0200 | 0.0375 | 0.0424 | 0.0333 | 2.63 |
| Br a | 0.7652 | 0.5609 | 0.2041 | 0.0202 | 0.0365 | 0.0415 | 0.0327 | 2.58 |
| Br a | 0.4218 | 0.2717 | 0.9308 | 0.0174 | 0.0222 | 0.0367 | 0.0254 | 2.01 |
| Br a | 0.1660 | 0.8184 | 0.4658 | 0.0197 | 0.0372 | 0.0459 | 0.0343 | 2.70 |
| Br a | 0.3746 | 0.4491 | 0.6112 | 0.0201 | 0.0374 | 0.0449 | 0.0341 | 2.69 |
| Br a | 0.1435 | 0.7962 | 0.9784 | 0.0178 | 0.0323 | 0.0366 | 0.0289 | 2.28 |
| Br a | 0.8850 | 0.3677 | 0.5212 | 0.0186 | 0.0362 | 0.0474 | 0.0341 | 2.69 |
| Br a | 0.3394 | 0.4766 | 0.1214 | 0.0198 | 0.0324 | 0.0520 | 0.0347 | 2.74 |
| Br a | 0.2464 | 0.6535 | 0.7994 | 0.0182 | 0.0219 | 0.0368 | 0.0256 | 2.03 |
| Br a | 0.1009 | 0.9953 | 0.1601 | 0.0199 | 0.0353 | 0.0379 | 0.0310 | 2.45 |
| Br a | 0.2589 | 0.6666 | 0.2918 | 0.0169 | 0.0212 | 0.0316 | 0.0232 | 1.83 |
| Br a | 0.7116 | 0.7257 | 0.8873 | 0.0173 | 0.0197 | 0.0376 | 0.0249 | 1.97 |
| Br a | 0.6167 | 0.9344 | 0.5660 | 0.0185 | 0.0317 | 0.0470 | 0.0324 | 2.56 |
| Lu a | 0.6156 | 0.4108 | 0.8120 | 0.0181 | 0.0191 | 0.0274 | 0.0215 | 1.70 |
| Ta a | 0.3406 | 0.9676 | 0.3698 | 0.0176 | 0.0203 | 0.0219 | 0.0200 | 1.58 |
| Ta a | 0.4387 | 0.7672 | 0.1717 | 0.0174 | 0.0197 | 0.0229 | 0.0200 | 1.58 |
| Ta a | 0.7145 | 0.2222 | 0.6188 | 0.0178 | 0.0190 | 0.0207 | 0.0192 | 1.51 |

| T (K) | Mean U of Se | Mean U of Br | Mean U of Lu | Mean U of Ta |
| --- | --- | --- | --- | --- |
| 0 | 0.0019 | 0.0029 | 0.0017 | 0.0014 |
| 100 | 0.0065 | 0.0104 | 0.0074 | 0.0068 |
| 200 | 0.0123 | 0.0201 | 0.0144 | 0.0132 |
| 300 | 0.0182 | 0.0299 | 0.0215 | 0.0197 |
| 400 | 0.0241 | 0.0398 | 0.0286 | 0.0262 |
| 600 | 0.0361 | 0.0596 | 0.0429 | 0.0393 |
| 900 | 0.0541 | 0.0893 | 0.0643 | 0.0589 |

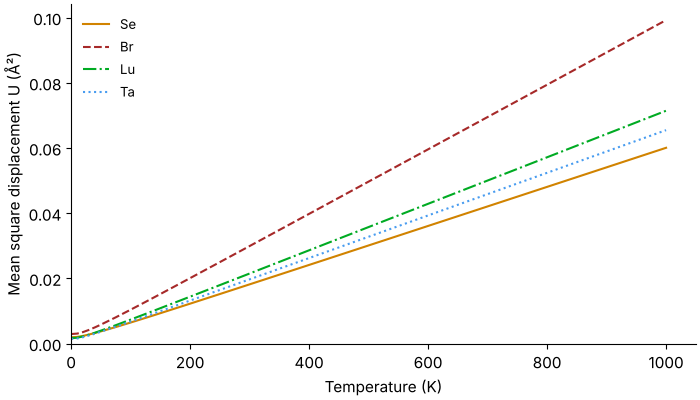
The harmonic mean square displacement along one direction in S6, averaged over directions and over each element's atoms. What remains at 0 K is zero-point motion.

#### The strongest X-ray line, worked through

For 0 1 −1, d = 6.2616 Å, so 2θ = 14.13° and sin θ/λ = 0.0799 per Å. Each element's sum is over its atoms in the calculated cell of 27, and holds their phases and thermal factors.

| Element | f (electrons) | Sum, real part | Imaginary part |
| --- | --- | --- | --- |
| Se | 32.29 | −0.832 | −0.538 |
| Br | 33.30 | −1.149 | −0.803 |
| Lu | 68.10 | −0.803 | −0.574 |
| Ta | 70.13 | −2.414 | −1.729 |

Adding f times each sum gives |F| = 354.1 electrons. The line's strength is |F|² times the number of equivalent reflections, 2, times the Lorentz and polarisation factor (1 + cos²2θ)/(sin²θ·cos θ) = 129.2. Neutrons have the same form without the factor 1 + cos²2θ.

#### Lines

From 2θ = 3.1° to 70°, 195 distinct reflections reach 1% of the strongest for X-rays or for neutrons. These are the 150 strongest. Reflections that overlap are listed apart.

| h k l | d (Å) | 2θ (°) | Equivalents | X-ray F (electrons) | X-ray strength (strongest = 100) | Neutron F (fm) | Neutron strength (strongest = 100) |
| --- | --- | --- | --- | --- | --- | --- | --- |
| 0 0 1 | 20.1555 | 4.38 | 2 | 14.9 | 1.9 | 3.1 | 1.8 |
| 0 0 2 | 10.0778 | 8.77 | 2 | 77.4 | 12.6 | 7.9 | 2.9 |
| 0 0 3 | 6.7185 | 13.17 | 2 | 43.9 | 1.8 | 10.0 | 2.1 |
| 1 0 0 | 6.5054 | 13.60 | 2 | 151.7 | 19.8 | 12.2 | 2.9 |
| 1 0 1 | 6.3992 | 13.83 | 2 | 146.9 | 18.0 | 11.6 | 2.5 |
| 0 1 1 | 6.2617 | 14.13 | 2 | 79.2 | 5.0 | 8.1 | 1.2 |
| 0 1 −1 | 6.2616 | 14.13 | 2 | 354.1 | 100.0 | 45.0 | 36.5 |
| 1 0 −1 | 6.0018 | 14.75 | 2 | 213.9 | 33.5 | 30.2 | 15.1 |
| 1 0 2 | 5.7606 | 15.37 | 2 | 207.1 | 28.8 | 28.8 | 12.6 |
| 1 1 0 | 5.1290 | 17.28 | 2 | 147.8 | 11.6 | 12.2 | 1.8 |
| 1 1 1 | 5.0764 | 17.46 | 2 | 194.9 | 19.7 | 26.7 | 8.5 |
| 0 0 4 | 5.0389 | 17.59 | 2 | 202.6 | 20.9 | 26.5 | 8.2 |
| 1 1 −1 | 4.8711 | 18.20 | 2 | 140.7 | 9.4 | 11.1 | 1.4 |
| 0 1 3 | 4.7038 | 18.85 | 2 | 190.6 | 16.1 | 24.1 | 5.9 |
| 0 1 −3 | 4.7037 | 18.85 | 2 | 67.7 | 2.0 | 6.5 | 0.4 |
| 1 0 −3 | 4.4371 | 20.00 | 2 | 155.4 | 9.5 | 18.4 | 3.1 |
| 1 1 −2 | 4.4194 | 20.08 | 2 | 185.0 | 13.3 | 25.4 | 5.8 |
| 1 1 3 | 4.2580 | 20.85 | 2 | 143.2 | 7.4 | 16.6 | 2.3 |
| 1 −1 0 | 4.2513 | 20.88 | 2 | 165.2 | 9.8 | 21.5 | 3.9 |
| 1 −1 1 | 4.2212 | 21.03 | 2 | 130.2 | 6.0 | 8.7 | 0.6 |
| 1 0 4 | 4.2133 | 21.07 | 2 | 154.3 | 8.4 | 18.4 | 2.8 |
| 0 0 5 | 4.0311 | 22.03 | 2 | 182.4 | 10.6 | 17.1 | 2.2 |
| 1 −1 2 | 4.0214 | 22.09 | 2 | 116.4 | 4.3 | 6.7 | 0.3 |
| 0 1 4 | 4.0024 | 22.19 | 2 | 175.1 | 9.7 | 16.0 | 1.9 |
| −1 1 2 | 3.8204 | 23.26 | 2 | 150.9 | 6.5 | 18.7 | 2.4 |
| 1 −1 3 | 3.7146 | 23.94 | 2 | 141.4 | 5.4 | 16.6 | 1.8 |
| 1 1 −4 | 3.4487 | 25.81 | 2 | 143.3 | 4.7 | 18.2 | 1.8 |
| 0 1 5 | 3.4385 | 25.89 | 2 | 85.1 | 1.7 | 5.8 | 0.2 |
| 0 1 −5 | 3.4384 | 25.89 | 2 | 134.4 | 4.1 | 13.3 | 1.0 |
| 0 0 6 | 3.3593 | 26.51 | 2 | 88.9 | 1.7 | 6.9 | 0.3 |
| 1 1 5 | 3.3113 | 26.90 | 2 | 266.1 | 14.9 | 33.2 | 5.7 |
| 1 0 −5 | 3.2700 | 27.25 | 2 | 270.7 | 15.0 | 34.4 | 5.9 |
| 2 0 1 | 3.2680 | 27.27 | 2 | 221.1 | 10.0 | 22.0 | 2.4 |
| 1 2 0 | 3.1865 | 27.98 | 2 | 101.6 | 2.0 | 8.4 | 0.3 |
| 2 1 0 | 3.1585 | 28.23 | 2 | 326.5 | 20.3 | 102.9 | 49.6 |
| −1 1 4 | 3.1405 | 28.40 | 2 | 338.6 | 21.5 | 104.4 | 50.5 |
| 0 2 2 | 3.1309 | 28.49 | 2 | 111.6 | 2.3 | 7.8 | 0.3 |
| 0 2 −2 | 3.1308 | 28.49 | 2 | 333.0 | 20.7 | 104.6 | 50.4 |
| 1 0 6 | 3.1277 | 28.52 | 2 | 342.1 | 21.8 | 105.1 | 50.8 |
| 1 2 −1 | 3.1217 | 28.57 | 2 | 113.1 | 2.4 | 6.3 | 0.2 |
| 1 2 2 | 3.0862 | 28.91 | 2 | 108.2 | 2.1 | 10.9 | 0.5 |
| 1 1 −5 | 3.0442 | 29.31 | 2 | 79.4 | 1.1 | 20.5 | 1.8 |
| 1 −1 5 | 3.0356 | 29.40 | 2 | 125.3 | 2.7 | 15.3 | 1.0 |
| 0 1 −6 | 2.9926 | 29.83 | 2 | 176.5 | 5.3 | 17.9 | 1.4 |
| 1 2 −2 | 2.9925 | 29.83 | 2 | 106.2 | 1.9 | 5.9 | 0.1 |
| 0 2 3 | 2.9576 | 30.19 | 2 | 157.1 | 4.1 | 14.1 | 0.8 |
| 1 2 −3 | 2.8211 | 31.69 | 2 | 110.0 | 1.8 | 11.3 | 0.5 |
| 1 2 4 | 2.7609 | 32.40 | 2 | 815.0 | 94.0 | 166.3 | 100.0 |
| 1 −2 1 | 2.7327 | 32.74 | 2 | 115.4 | 1.8 | 12.8 | 0.6 |
| 1 1 −6 | 2.7051 | 33.09 | 2 | 805.3 | 87.6 | 165.3 | 95.1 |
| −1 2 1 | 2.6993 | 33.16 | 2 | 113.3 | 1.7 | 14.7 | 0.8 |
| 2 −1 2 | 2.6915 | 33.26 | 2 | 817.5 | 89.3 | 167.0 | 96.1 |
| 1 −2 2 | 2.6762 | 33.46 | 2 | 113.8 | 1.7 | 7.2 | 0.2 |
| 2 1 5 | 2.6254 | 34.12 | 2 | 145.0 | 2.7 | 11.8 | 0.5 |
| 2 0 −4 | 2.6059 | 34.39 | 2 | 146.4 | 2.7 | 12.6 | 0.5 |
| −2 1 2 | 2.5700 | 34.88 | 2 | 146.8 | 2.6 | 18.2 | 1.0 |
| 2 1 −4 | 2.5566 | 35.07 | 2 | 167.3 | 3.3 | 23.5 | 1.7 |
| 0 2 5 | 2.5507 | 35.16 | 2 | 137.1 | 2.2 | 23.3 | 1.7 |
| 2 2 −1 | 2.5169 | 35.64 | 2 | 231.4 | 6.2 | 28.0 | 2.4 |
| −1 2 3 | 2.4978 | 35.92 | 2 | 162.1 | 3.0 | 12.0 | 0.4 |
| 2 0 6 | 2.4762 | 36.25 | 2 | 133.6 | 2.0 | 9.4 | 0.3 |
| 2 2 3 | 2.4679 | 36.37 | 2 | 191.8 | 4.0 | 30.0 | 2.6 |
| 1 −1 7 | 2.4674 | 36.38 | 2 | 164.7 | 3.0 | 12.9 | 0.5 |
| 1 −2 4 | 2.4557 | 36.56 | 2 | 136.7 | 2.0 | 18.6 | 1.0 |
| −2 1 3 | 2.4467 | 36.70 | 2 | 136.3 | 2.0 | 10.9 | 0.3 |
| 1 2 −5 | 2.4370 | 36.85 | 2 | 133.3 | 1.9 | 18.1 | 0.9 |
| 2 2 4 | 2.3697 | 37.94 | 2 | 177.3 | 3.2 | 21.3 | 1.2 |
| 2 1 −5 | 2.3670 | 37.98 | 2 | 184.3 | 3.4 | 23.6 | 1.5 |
| 0 1 8 | 2.3532 | 38.21 | 2 | 163.1 | 2.6 | 20.8 | 1.2 |
| 0 1 −8 | 2.3532 | 38.22 | 2 | 148.8 | 2.2 | 27.1 | 2.0 |
| 0 2 −6 | 2.3518 | 38.24 | 2 | 133.2 | 1.7 | 16.0 | 0.7 |
| 0 0 9 | 2.2395 | 40.24 | 2 | 178.2 | 2.8 | 24.6 | 1.5 |
| 2 −1 6 | 2.2170 | 40.66 | 2 | 176.4 | 2.7 | 28.8 | 2.0 |
| 3 0 0 | 2.1685 | 41.61 | 2 | 160.3 | 2.1 | 26.9 | 1.7 |
| 0 2 7 | 2.1679 | 41.63 | 2 | 180.5 | 2.7 | 25.4 | 1.5 |
| 0 2 −7 | 2.1678 | 41.63 | 2 | 164.4 | 2.2 | 19.2 | 0.8 |
| 0 3 2 | 2.1456 | 42.08 | 2 | 144.0 | 1.7 | 14.8 | 0.5 |
| 3 0 3 | 2.1331 | 42.34 | 2 | 192.9 | 2.9 | 35.1 | 2.7 |
| 2 2 6 | 2.1290 | 42.42 | 2 | 202.3 | 3.2 | 42.2 | 3.9 |
| 1 3 3 | 2.1215 | 42.58 | 2 | 290.6 | 6.5 | 47.5 | 5.0 |
| −2 2 1 | 2.0983 | 43.07 | 2 | 196.9 | 2.9 | 34.3 | 2.5 |
| 2 2 −5 | 2.0838 | 43.39 | 2 | 201.4 | 3.0 | 36.0 | 2.8 |
| 1 2 −7 | 2.0815 | 43.44 | 2 | 274.5 | 5.6 | 44.3 | 4.2 |
| 2 −1 7 | 2.0756 | 43.57 | 2 | 164.8 | 2.0 | 19.3 | 0.8 |
| 2 −2 3 | 2.0697 | 43.70 | 2 | 343.6 | 8.6 | 60.9 | 7.8 |
| −2 2 2 | 2.0505 | 44.13 | 2 | 152.2 | 1.7 | 17.8 | 0.7 |
| 1 0 −9 | 2.0496 | 44.15 | 2 | 175.3 | 2.2 | 29.5 | 1.8 |
| 1 2 8 | 2.0300 | 44.60 | 2 | 202.9 | 2.9 | 37.2 | 2.8 |
| 2 1 −7 | 2.0234 | 44.75 | 2 | 176.8 | 2.2 | 36.6 | 2.7 |
| 0 3 4 | 2.0131 | 45.00 | 2 | 168.6 | 1.9 | 34.4 | 2.4 |
| 2 3 2 | 1.9877 | 45.60 | 2 | 219.4 | 3.2 | 41.5 | 3.4 |
| 3 −1 1 | 1.9645 | 46.17 | 2 | 203.3 | 2.7 | 40.3 | 3.1 |
| 2 2 −6 | 1.9585 | 46.32 | 2 | 164.7 | 1.7 | 21.6 | 0.9 |
| 2 3 −2 | 1.9372 | 46.86 | 2 | 682.9 | 29.1 | 154.5 | 44.5 |
| 1 1 10 | 1.9336 | 46.95 | 2 | 188.0 | 2.2 | 25.3 | 1.2 |
| 3 1 6 | 1.9307 | 47.03 | 2 | 657.0 | 26.7 | 148.9 | 41.0 |
| 0 1 10 | 1.9274 | 47.11 | 2 | 617.8 | 23.5 | 142.3 | 37.4 |
| 0 1 −10 | 1.9273 | 47.12 | 2 | 175.5 | 1.9 | 25.7 | 1.2 |
| −1 1 9 | 1.9254 | 47.17 | 2 | 179.5 | 2.0 | 23.7 | 1.0 |
| −1 3 2 | 1.9239 | 47.20 | 2 | 663.9 | 27.1 | 150.8 | 41.8 |
| 3 0 −4 | 1.9171 | 47.38 | 2 | 648.7 | 25.6 | 147.2 | 39.6 |
| 1 −2 8 | 1.8990 | 47.86 | 2 | 658.5 | 25.8 | 150.7 | 40.8 |
| 2 0 −8 | 1.8940 | 48.00 | 2 | 171.5 | 1.7 | 25.2 | 1.1 |
| 3 −1 4 | 1.8864 | 48.20 | 2 | 179.3 | 1.9 | 33.8 | 2.0 |
| 1 2 9 | 1.8803 | 48.37 | 2 | 186.4 | 2.0 | 25.9 | 1.2 |
| 2 2 8 | 1.8802 | 48.37 | 2 | 181.4 | 1.9 | 28.2 | 1.4 |
| 1 0 −10 | 1.8683 | 48.70 | 2 | 182.5 | 1.9 | 25.1 | 1.1 |
| 3 2 5 | 1.8590 | 48.96 | 2 | 202.1 | 2.3 | 27.5 | 1.3 |
| 0 2 9 | 1.8520 | 49.16 | 2 | 212.3 | 2.5 | 33.5 | 1.9 |
| 0 3 6 | 1.8380 | 49.55 | 2 | 180.2 | 1.8 | 28.6 | 1.4 |
| 3 1 −5 | 1.8370 | 49.58 | 2 | 190.8 | 2.0 | 25.0 | 1.1 |
| 0 0 11 | 1.8323 | 49.72 | 2 | 198.0 | 2.1 | 30.3 | 1.5 |
| 3 0 7 | 1.8312 | 49.75 | 2 | 279.5 | 4.3 | 49.2 | 4.1 |
| −3 1 3 | 1.8292 | 49.81 | 2 | 283.4 | 4.4 | 50.1 | 4.2 |
| 3 3 0 | 1.7097 | 53.56 | 2 | 185.8 | 1.6 | 38.1 | 2.2 |
| 3 3 4 | 1.6633 | 55.18 | 2 | 193.0 | 1.6 | 81.7 | 9.5 |
| 4 1 1 | 1.6615 | 55.24 | 2 | 252.1 | 2.7 | 43.7 | 2.7 |
| 1 4 2 | 1.6571 | 55.40 | 2 | 199.4 | 1.7 | 83.7 | 9.9 |
| 2 2 10 | 1.6557 | 55.45 | 2 | 221.3 | 2.1 | 85.5 | 10.3 |
| 0 3 8 | 1.6554 | 55.46 | 2 | 220.7 | 2.1 | 85.6 | 10.3 |
| 0 4 0 | 1.6469 | 55.77 | 2 | 183.2 | 1.4 | 35.4 | 1.7 |
| 3 2 −6 | 1.6405 | 56.01 | 2 | 197.7 | 1.6 | 82.7 | 9.5 |
| 1 1 12 | 1.6386 | 56.08 | 2 | 139.9 | 0.8 | 35.9 | 1.8 |
| 2 0 −10 | 1.6350 | 56.22 | 2 | 222.0 | 2.0 | 85.7 | 10.1 |
| 4 0 2 | 1.6340 | 56.25 | 2 | 167.6 | 1.2 | 76.3 | 8.0 |
| 1 3 −8 | 1.6309 | 56.37 | 2 | 209.0 | 1.8 | 86.0 | 10.2 |
| −3 2 2 | 1.6294 | 56.43 | 2 | 179.9 | 1.3 | 78.5 | 8.4 |
| 0 1 −12 | 1.6275 | 56.50 | 2 | 230.9 | 2.2 | 88.1 | 10.6 |
| 3 −1 8 | 1.6241 | 56.63 | 2 | 187.5 | 1.4 | 80.3 | 8.8 |
| 3 3 −3 | 1.6237 | 56.64 | 2 | 183.6 | 1.4 | 38.7 | 2.0 |
| 2 −3 4 | 1.6225 | 56.69 | 2 | 181.7 | 1.3 | 80.4 | 8.8 |
| 4 1 5 | 1.5919 | 57.88 | 2 | 190.5 | 1.4 | 39.5 | 2.1 |
| 4 2 0 | 1.5792 | 58.39 | 2 | 564.9 | 12.1 | 136.9 | 24.4 |
| −2 2 8 | 1.5702 | 58.76 | 2 | 515.0 | 9.9 | 127.3 | 20.9 |
| 3 1 10 | 1.5698 | 58.77 | 2 | 175.7 | 1.2 | 36.3 | 1.7 |
| 0 4 −4 | 1.5654 | 58.95 | 2 | 579.5 | 12.5 | 141.9 | 25.8 |
| 4 1 −3 | 1.5643 | 59.00 | 2 | 195.1 | 1.4 | 41.1 | 2.2 |
| 2 0 12 | 1.5638 | 59.02 | 2 | 517.5 | 9.9 | 128.7 | 21.2 |
| 4 2 4 | 1.5549 | 59.39 | 2 | 187.2 | 1.3 | 39.3 | 2.0 |
| −3 1 7 | 1.5479 | 59.69 | 2 | 176.8 | 1.1 | 36.0 | 1.6 |
| 2 4 −3 | 1.5319 | 60.38 | 2 | 259.9 | 2.4 | 49.5 | 3.0 |
| −1 4 1 | 1.5231 | 60.76 | 2 | 292.8 | 3.0 | 60.0 | 4.4 |
| 1 −3 9 | 1.5052 | 61.56 | 2 | 278.3 | 2.6 | 56.7 | 3.9 |
| 4 1 8 | 1.4578 | 63.80 | 2 | 179.9 | 1.0 | 44.5 | 2.3 |
| 4 0 −5 | 1.4540 | 63.98 | 2 | 175.0 | 0.9 | 43.7 | 2.2 |
| −2 3 7 | 1.4173 | 65.85 | 2 | 225.5 | 1.5 | 46.1 | 2.3 |
| 2 −1 13 | 1.4038 | 66.56 | 2 | 212.1 | 1.3 | 42.9 | 2.0 |
| 2 4 8 | 1.3805 | 67.83 | 2 | 456.6 | 5.7 | 119.3 | 14.9 |
| 2 2 −12 | 1.3526 | 69.43 | 2 | 441.2 | 5.1 | 116.8 | 13.8 |
| 4 −2 4 | 1.3458 | 69.83 | 2 | 474.2 | 5.8 | 122.1 | 15.0 |

### Limits

Texture, absorption, anomalous scattering and diffuse scattering are left out. With the force constants interpolated between the supercell's own wave vectors, S6 has imaginary modes down to 0.15i THz, which are left out of any sum that meets them. At q = (0, 1/8, −1/8) in the conventional cell's reciprocal axes, interpolation gives 0.15i THz, and a supercell that holds that wave vector gives 0.18 THz. So that mode is an artefact of the interpolation. No separate long-range electric term is added to the phonons, so the splitting of longitudinal from transverse optical modes is missing at Γ and rough near it.

## Local structure and the atoms' vibrations of polymorph S6

The phonons here are calculated in the learned interatomic potential that was used for the structure search.

Total scattering and X-ray absorption fine structure see distances between atoms, blurred by vibration. Neighbours tend to move together, so the blur is less than their separate motions would give. For two atoms joined by the unit vector d, the mean square relative displacement is σ² = d·U₁·d + d·U₂·d − 2⟨(d·u₁)(d·u₂)⟩, where U is an atom's own mean square displacement and the last term is summed over all the phonons with their phases.

### Polymorph S6

The phonons are the learned potential's, from a supercell of 1404 atoms and a mesh of 12×12×4 wave vectors. Distances are those of its static structure, with no thermal expansion.

#### Near contacts

Each row is a set of contacts that symmetry makes equal, in the first shell of its two elements. Two elements are listed if their shortest distance is within 1.25 times the larger of their nearest-neighbour distances. A shell ends at the widest gap in their distances that begins within 1.35 times the shortest. σ² is in Å². The last column is the share of the two atoms' separate motion at 300 K that their moving together removes.

| Pair | Length (Å) | In the primitive cell | σ² at 20 K | σ² at 100 K | σ² at 200 K | σ² at 300 K | σ² at 450 K | σ² at 600 K | Correlation |
| --- | --- | --- | --- | --- | --- | --- | --- | --- | --- |
| Se–Br | 2.363 | 1 | 0.0017 | 0.0019 | 0.0025 | 0.0034 | 0.0048 | 0.0062 | 91% |
| Se–Br | 2.372 | 1 | 0.0018 | 0.0019 | 0.0026 | 0.0035 | 0.0049 | 0.0064 | 90% |
| Se–Br | 2.577 | 1 | 0.0024 | 0.0031 | 0.0049 | 0.0069 | 0.0101 | 0.0133 | 81% |
| Se–Br | 2.595 | 1 | 0.0024 | 0.0032 | 0.0051 | 0.0073 | 0.0106 | 0.0140 | 80% |
| Se–Br | 2.804 | 1 | 0.0029 | 0.0039 | 0.0065 | 0.0094 | 0.0138 | 0.0183 | 76% |
| Se–Br | 2.823 | 1 | 0.0030 | 0.0043 | 0.0072 | 0.0104 | 0.0153 | 0.0203 | 74% |
| Lu–Br | 2.668 | 1 | 0.0018 | 0.0022 | 0.0033 | 0.0047 | 0.0069 | 0.0090 | 88% |
| Lu–Br | 2.671 | 1 | 0.0018 | 0.0022 | 0.0034 | 0.0047 | 0.0069 | 0.0091 | 87% |
| Lu–Br | 2.704 | 1 | 0.0019 | 0.0024 | 0.0038 | 0.0054 | 0.0079 | 0.0104 | 88% |
| Lu–Br | 2.707 | 1 | 0.0019 | 0.0024 | 0.0038 | 0.0054 | 0.0080 | 0.0105 | 87% |
| Lu–Br | 2.803 | 1 | 0.0023 | 0.0033 | 0.0057 | 0.0082 | 0.0121 | 0.0160 | 82% |
| Lu–Br | 2.805 | 1 | 0.0023 | 0.0033 | 0.0057 | 0.0082 | 0.0121 | 0.0161 | 80% |
| Ta–Br | 2.401 | 1 | 0.0012 | 0.0012 | 0.0016 | 0.0022 | 0.0031 | 0.0040 | 95% |
| Ta–Br | 2.402 | 1 | 0.0012 | 0.0012 | 0.0016 | 0.0022 | 0.0031 | 0.0040 | 95% |
| Ta–Br | 2.404 | 1 | 0.0012 | 0.0012 | 0.0016 | 0.0022 | 0.0031 | 0.0040 | 94% |
| Ta–Br | 2.411 | 1 | 0.0012 | 0.0013 | 0.0017 | 0.0023 | 0.0032 | 0.0042 | 94% |
| Ta–Br | 2.413 | 1 | 0.0012 | 0.0013 | 0.0017 | 0.0023 | 0.0032 | 0.0042 | 94% |
| Ta–Br | 2.415 | 1 | 0.0012 | 0.0013 | 0.0017 | 0.0023 | 0.0033 | 0.0043 | 94% |
| Ta–Br | 2.453 | 1 | 0.0013 | 0.0014 | 0.0019 | 0.0025 | 0.0036 | 0.0047 | 94% |
| Ta–Br | 2.458 | 1 | 0.0013 | 0.0014 | 0.0019 | 0.0026 | 0.0037 | 0.0049 | 94% |
| Ta–Br | 2.458 | 1 | 0.0013 | 0.0014 | 0.0019 | 0.0026 | 0.0038 | 0.0049 | 93% |
| Ta–Br | 2.463 | 1 | 0.0013 | 0.0014 | 0.0020 | 0.0027 | 0.0038 | 0.0050 | 94% |
| Ta–Br | 2.463 | 1 | 0.0013 | 0.0014 | 0.0020 | 0.0027 | 0.0038 | 0.0050 | 93% |
| Ta–Br | 2.467 | 1 | 0.0013 | 0.0015 | 0.0020 | 0.0028 | 0.0039 | 0.0052 | 93% |
| Ta–Br | 2.685 | 1 | 0.0020 | 0.0027 | 0.0045 | 0.0064 | 0.0095 | 0.0125 | 83% |
| Ta–Br | 2.694 | 1 | 0.0020 | 0.0028 | 0.0046 | 0.0066 | 0.0097 | 0.0129 | 83% |
| Ta–Br | 2.705 | 1 | 0.0020 | 0.0029 | 0.0048 | 0.0069 | 0.0101 | 0.0134 | 82% |
| Ta–Br | 2.712 | 1 | 0.0021 | 0.0029 | 0.0049 | 0.0070 | 0.0104 | 0.0137 | 82% |
| Ta–Br | 2.721 | 1 | 0.0021 | 0.0029 | 0.0048 | 0.0069 | 0.0101 | 0.0133 | 82% |
| Ta–Br | 2.721 | 1 | 0.0021 | 0.0029 | 0.0048 | 0.0069 | 0.0102 | 0.0135 | 82% |

Where a shell is narrow, a measurement sees its thermal σ² and the static variance of its lengths added together. By kind, and split at any gap of over 0.2 Å, these are:

| Pair | Contacts in the primitive cell | Mean length (Å) | Static variance (Å²) | Thermal σ² at 20 K (Å²) | At 300 K | Range of lengths (Å) | Range of σ² at 300 K |
| --- | --- | --- | --- | --- | --- | --- | --- |
| Se–Br from 2.36 Å | 2 | 2.367 | 0.0000 | 0.0017 | 0.0034 | 2.363 to 2.372 | 0.0034 to 0.0035 |
| Se–Br from 2.58 Å | 2 | 2.586 | 0.0001 | 0.0024 | 0.0071 | 2.577 to 2.595 | 0.0069 to 0.0073 |
| Se–Br from 2.80 Å | 2 | 2.813 | 0.0001 | 0.0029 | 0.0099 | 2.804 to 2.823 | 0.0094 to 0.0104 |
| Lu–Br | 6 | 2.726 | 0.0032 | 0.0020 | 0.0061 | 2.668 to 2.805 | 0.0047 to 0.0082 |
| Ta–Br from 2.40 Å | 12 | 2.434 | 0.0007 | 0.0012 | 0.0024 | 2.401 to 2.467 | 0.0022 to 0.0028 |
| Ta–Br from 2.69 Å | 6 | 2.706 | 0.0002 | 0.0020 | 0.0068 | 2.685 to 2.721 | 0.0064 to 0.0070 |

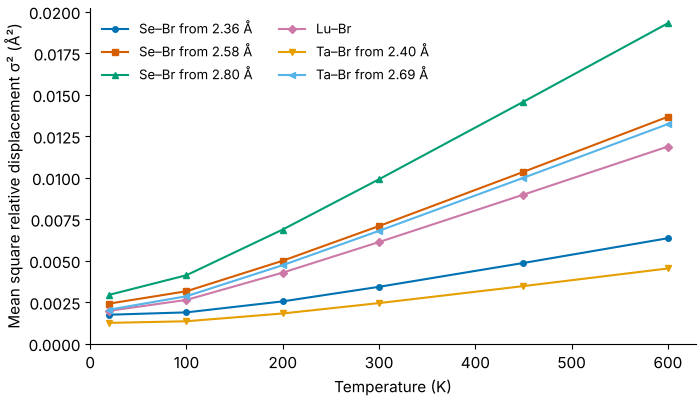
The mean σ² of each kind of near contact in S6. A stiff bond has a small value that rises slowly.

#### Pair distribution

Every pair within 13.5 Å adds a Gaussian of variance σ² at its distance. With ρᵢⱼ(r) the pairs of two elements per Å and per atom, each counted from both of its atoms, ρ the atoms per Å³ and w an element's weight, G(r) = Σ wᵢ·wⱼ·ρᵢⱼ(r)/(⟨w⟩²·r) − 4πr·ρ. Here ρ = 1/30.676. For X-rays w is taken as the atomic number, and for neutrons it is the natural element's scattering length in pymatgen's table. At 300 K, in 1/Å²:

| r (Å) | X-rays | neutrons |
| --- | --- | --- |
| 1.20 | −0.49 | −0.49 |
| 1.30 | −0.53 | −0.53 |
| 1.40 | −0.57 | −0.57 |
| 1.50 | −0.61 | −0.61 |
| 1.60 | −0.66 | −0.66 |
| 1.70 | −0.70 | −0.70 |
| 1.80 | −0.74 | −0.74 |
| 1.90 | −0.78 | −0.78 |
| 2.00 | −0.82 | −0.82 |
| 2.10 | −0.86 | −0.86 |
| 2.20 | −0.90 | −0.89 |
| 2.30 | −0.56 | −0.54 |
| 2.40 | 2.82 | 1.72 |
| 2.50 | 1.15 | 0.51 |
| 2.60 | 0.26 | 0.00 |
| 2.70 | 1.35 | 0.66 |
| 2.80 | 0.26 | −0.07 |
| 2.90 | −0.80 | −0.83 |
| 3.00 | −1.17 | −1.16 |
| 3.10 | −1.25 | −1.25 |
| 3.20 | −1.24 | −1.22 |
| 3.30 | −0.97 | −0.85 |
| 3.40 | −0.09 | 0.32 |
| 3.50 | 1.11 | 1.91 |
| 3.60 | 1.64 | 2.61 |
| 3.70 | 1.44 | 2.36 |
| 3.80 | 1.15 | 1.94 |
| 3.90 | 0.96 | 1.56 |
| 4.00 | 0.66 | 0.97 |
| 4.10 | 0.09 | 0.15 |
| 4.20 | −0.57 | −0.59 |
| 4.30 | −0.93 | −0.98 |
| 4.40 | −0.81 | −1.00 |
| 4.50 | −0.50 | −0.82 |
| 4.60 | −0.29 | −0.68 |
| 4.70 | −0.37 | −0.74 |
| 4.80 | −0.61 | −0.85 |
| 4.90 | −0.81 | −0.87 |
| 5.00 | −0.99 | −0.92 |
| 5.10 | −0.95 | −0.73 |
| 5.20 | −1.07 | −0.82 |
| 5.30 | −1.18 | −0.95 |
| 5.40 | −1.10 | −0.92 |
| 5.50 | −0.88 | −0.80 |
| 5.60 | −0.54 | −0.66 |
| 5.70 | 0.00 | −0.38 |
| 5.80 | 0.72 | 0.07 |
| 5.90 | 1.34 | 0.50 |
| 6.00 | 1.54 | 0.74 |
| 6.10 | 1.44 | 0.90 |
| 6.20 | 1.40 | 1.25 |
| 6.30 | 1.67 | 1.86 |
| 6.40 | 2.10 | 2.50 |
| 6.50 | 2.23 | 2.74 |
| 6.60 | 1.69 | 2.22 |
| 6.70 | 0.57 | 1.07 |
| 6.80 | −0.64 | −0.24 |
| 6.90 | −1.54 | −1.27 |
| 7.00 | −1.98 | −1.81 |
| 7.10 | −2.04 | −1.92 |
| 7.20 | −1.88 | −1.72 |
| 7.30 | −1.57 | −1.36 |
| 7.40 | −1.15 | −0.94 |
| 7.50 | −0.67 | −0.56 |
| 7.60 | −0.18 | −0.27 |
| 7.70 | 0.22 | −0.09 |
| 7.80 | 0.52 | 0.05 |
| 7.90 | 0.75 | 0.22 |
| 8.00 | 0.95 | 0.47 |

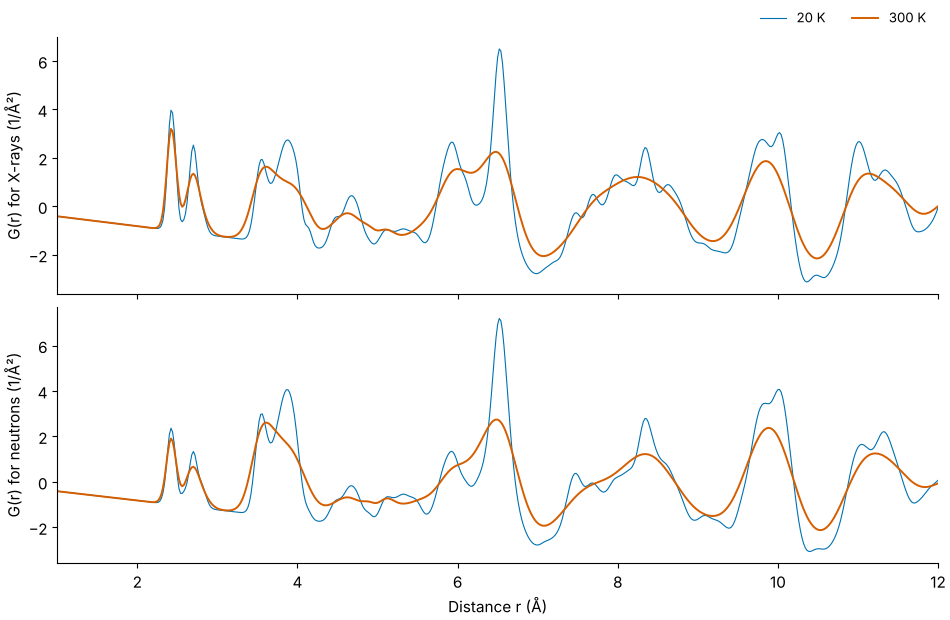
The reduced pair distribution function of S6 at 20 and 300 K, weighted for X-rays and for neutrons. The peaks' widths come from harmonic vibration alone, with no instrument's blur.

#### Kinetic energies and isotopes

An atom's kinetic energy K is half of its share of every mode's energy, and its mean force constant is its mass times its mean square angular frequency. K exceeds the classical 3kT/2 by an amount that, when hot, goes as the force constant over the mass, so among one element's sites the stiffest draws the heavy isotopes most. Modes too soft to count elsewhere are given their classical energy here. For a nominal isotope one unit heavier than the element's mean mass m, whether or not it has one, ln β = (K/kT − 3/2)/(m + 1), to first order in the mass. For the first site below at 300 K that is (41.613/25.852 − 1.5)/(78.97 + 1) = 1.37×10⁻³. Between two phases at equilibrium the difference of their 1000 ln β is the vibrational part of the fractionation, per thousand. In the heaviest elements the nucleus's size matters more.

| Element | Atoms | Nearest neighbour (Å) | K at 20 K (meV) | K at 300 K | K at 600 K | Force constant (N/m) | 1000 ln β at 300 K | At 600 K |
| --- | --- | --- | --- | --- | --- | --- | --- | --- |
| Se | 1 | 2.363 | 16.808 | 41.613 | 78.996 | 181 | 1.37 | 0.35 |
| Br | 1 | 2.415 | 10.913 | 40.258 | 78.307 | 96 | 0.71 | 0.18 |
| Br | 1 | 2.704 | 11.353 | 40.058 | 78.201 | 82 | 0.61 | 0.15 |
| Br | 1 | 2.463 | 10.845 | 40.137 | 78.243 | 87 | 0.65 | 0.16 |
| Br | 1 | 2.694 | 12.089 | 40.183 | 78.264 | 90 | 0.67 | 0.17 |
| Br | 1 | 2.458 | 10.812 | 40.145 | 78.248 | 88 | 0.65 | 0.17 |
| Br | 1 | 2.707 | 11.253 | 40.040 | 78.192 | 81 | 0.60 | 0.15 |
| Br | 1 | 2.372 | 9.707 | 39.894 | 78.121 | 72 | 0.53 | 0.14 |
| Br | 1 | 2.668 | 10.188 | 39.857 | 78.099 | 69 | 0.52 | 0.13 |
| Br | 1 | 2.402 | 11.201 | 40.339 | 78.349 | 101 | 0.75 | 0.19 |
| Br | 1 | 2.453 | 10.744 | 40.154 | 78.253 | 89 | 0.66 | 0.17 |
| Br | 1 | 2.458 | 10.801 | 40.143 | 78.247 | 88 | 0.65 | 0.17 |
| Br | 1 | 2.595 | 10.197 | 39.833 | 78.087 | 67 | 0.50 | 0.13 |
| Br | 1 | 2.411 | 10.960 | 40.275 | 78.316 | 97 | 0.72 | 0.18 |
| Br | 1 | 2.463 | 10.648 | 40.118 | 78.234 | 86 | 0.64 | 0.16 |
| Br | 1 | 2.363 | 10.017 | 39.946 | 78.147 | 75 | 0.56 | 0.14 |
| Br | 1 | 2.413 | 10.993 | 40.272 | 78.314 | 97 | 0.71 | 0.18 |
| Br | 1 | 2.401 | 11.210 | 40.345 | 78.352 | 101 | 0.75 | 0.19 |
| Br | 1 | 2.671 | 9.882 | 39.797 | 78.069 | 65 | 0.49 | 0.12 |
| Br | 1 | 2.467 | 10.764 | 40.113 | 78.231 | 86 | 0.64 | 0.16 |
| Br | 1 | 2.685 | 12.087 | 40.183 | 78.264 | 90 | 0.67 | 0.17 |
| Br | 1 | 2.577 | 10.323 | 39.861 | 78.101 | 69 | 0.52 | 0.13 |
| Br | 1 | 2.404 | 11.251 | 40.334 | 78.346 | 101 | 0.74 | 0.19 |
| Lu | 1 | 2.668 | 9.602 | 39.855 | 78.100 | 151 | 0.24 | 0.06 |
| Ta | 1 | 2.402 | 12.795 | 40.734 | 78.550 | 287 | 0.42 | 0.11 |
| Ta | 1 | 2.401 | 12.770 | 40.720 | 78.542 | 284 | 0.41 | 0.10 |
| Ta | 1 | 2.404 | 12.809 | 40.733 | 78.549 | 286 | 0.42 | 0.11 |

### Limits

The motion is harmonic, so the peaks are symmetric. These values have no error bar of their own. With the force constants interpolated between the supercell's own wave vectors, S6 has imaginary modes down to 0.15i THz, which are left out of any sum that meets them. At q = (0, 1/8, −1/8) in the conventional cell's reciprocal axes, interpolation gives 0.15i THz, and a supercell that holds that wave vector gives 0.18 THz. So that mode is an artefact of the interpolation. No separate long-range electric term is added to the phonons, so the splitting of longitudinal from transverse optical modes is missing at Γ and rough near it.

## Optical properties of LuTa3SeBr22 in polymorph S6

It is one ordered structure, in space group P1.

#### Set-up

The cell has 27 atoms, and these vectors in Å, which fix the axes x, y and z and all fractional coordinates: a₁ = (6.5791, 0.0025, 0.0026); a₂ = (1.2072, 6.5063, 0.0050); a₃ = (2.2188, -0.0876, 19.9375). The ground state is that of r²SCAN+rVV10 in VASP, at 600 eV on a 4×4×2 mesh, with 224 valence electrons.

```
       N       E                     dE             d eps       ncg     rms          rms(c)
DAV:   1    -0.518971845653E+03   -0.51897E+03   -0.60356E+00  7052   0.146E+01    0.609E+01
DAV:   2    -0.518837356565E+03    0.13449E+00   -0.55983E-01  8072   0.522E+00    0.368E+01
DAV:   3    -0.518894415475E+03   -0.57059E-01   -0.30011E-01  7664   0.261E+00    0.439E+00
DAV:   4    -0.518837040998E+03    0.57374E-01   -0.10094E-01  6288   0.118E+00    0.712E-01
DAV:   5    -0.518836366631E+03    0.67437E-03   -0.29536E-02  7784   0.708E-01    0.496E-01
DAV:   6    -0.518836787414E+03   -0.42078E-03   -0.76840E-03  6504   0.219E-01    0.181E-01
DAV:   7    -0.518836828125E+03   -0.40712E-04   -0.53681E-04  8224   0.688E-02    0.102E-01
DAV:   8    -0.518836826435E+03    0.16905E-05   -0.69472E-05  7440   0.388E-02
   1 F= -.51883683E+03 E0= -.51883683E+03  d E =-.234422E-17
```

Its density was then held while many empty bands were found on other meshes. ε₂ is the sum of the squared dipoles of all the vertical transitions at each energy, integrated by tetrahedra, and ε₁ follows from it by the Kramers–Kronig relation. This treats electrons and holes as independent, so it has no excitons, no local fields and no transitions that need a phonon. These are the optical run's main settings.

```
ENCUT = 600
NBANDS = 354
ISMEAR = -5
SIGMA = 0.03
METAGGA = R2SCAN
LUSE_VDW = True
BPARAM = 11.95
CPARAM = 0.0093
ICHARG = 11
LOPTICS = True
OMEGAMAX = 120
NEDOS = 12001
CSHIFT = 1e-06
```

#### Convergence

On the 3×3×1 mesh VASP's real part begins with the static tensor:

```
  frequency dependent      REAL DIELECTRIC FUNCTION (independent particle, no local field effects) density-density
     E(ev)        X           Y           Z          XY          YZ          ZX
    0.000000    5.946600    5.621070    5.313138   -0.259604   -0.097358    0.082195
```

On the 4×4×2 mesh VASP's real part begins with the static tensor:

```
  frequency dependent      REAL DIELECTRIC FUNCTION (independent particle, no local field effects) density-density
     E(ev)        X           Y           Z          XY          YZ          ZX
    0.000000    5.848974    5.521798    5.243255   -0.257543   -0.086278    0.092234
```

| Mesh | Distinct points | Bands | Complete to (eV) | Least direct gap (eV) | ε₁(0) along x | Along y | Along z | Mean |
| --- | --- | --- | --- | --- | --- | --- | --- | --- |
| 3×3×1 | 5 | 368 | 25.41 | 2.102 | 5.947 | 5.621 | 5.313 | 5.627 |
| 4×4×2 | 20 | 368 | 25.28 | 1.991 | 5.849 | 5.522 | 5.243 | 5.538 |

A run is complete up to its top band's lowest level, measured from the valence top. VASP rounds the number of bands up to suit its processors, so two meshes can have unlike numbers. The finer mesh is the one used from here on. As a check, the static limit was also summed directly from the dipoles at the mesh's points, as ε = 1 + (8π e²/V) Σ w r²/ΔE, where r² is the squared dipole as a mean over x, y and z, with e² = 14.400 eV Å, V = 853.35 Å³ and w each point's weight with its spins. That gives 5.540, against 5.538 from VASP. Up to 23 eV, where both runs are complete, this sum is 5.501 on the coarser mesh and 5.496 on the finer. The table shows how this sum and the oscillator strengths build up with the transitions' energy.

| Up to (eV) | ε₁(0) so far | Electrons' worth of strength |
| --- | --- | --- |
| 2 | 1.000 | 0.00 |
| 3 | 1.711 | 3.32 |
| 4 | 2.968 | 12.54 |
| 5 | 3.269 | 16.15 |
| 6 | 3.549 | 21.42 |
| 7 | 3.784 | 27.56 |
| 8 | 4.041 | 36.48 |
| 9 | 4.271 | 46.82 |
| 10 | 4.528 | 61.15 |
| 12 | 4.923 | 90.47 |
| 14 | 5.203 | 119.51 |
| 16 | 5.345 | 138.88 |
| 18 | 5.419 | 151.90 |
| 20 | 5.460 | 161.19 |
| 22 | 5.487 | 168.55 |
| 24 | 5.503 | 173.56 |
| 26 | 5.511 | 176.84 |
| 28 | 5.515 | 178.57 |
| 30 | 5.516 | 178.99 |
| all | 5.540 | 201.67 |

A complete set of bands would give about the cell's 224 electrons, so 22 are missing, all in transitions above 25.28 eV. One electron's strength at the energy ΔE adds (4π e² ħ²/mV)/ΔE² = 1.62 eV²/ΔE² to the static permittivity. So the permittivity here is too low, by at most 22 × 1.62/25.28² = 0.06, and by less as far as those transitions lie higher.

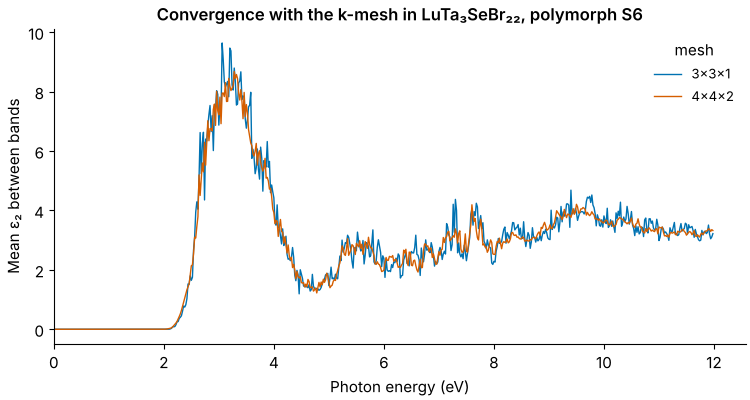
The mean ε₂ of transitions between bands on each k-mesh, as calculated, with no shift and no further smoothing.

#### The gap

The band edges were sought on the finer mesh and in a further run at the held density, at Γ and at the band edges' own points. These are VASP's levels in eV round the gap, where the edges and the least direct gap lie.

```
 k-point     1 :       0.0000    0.5000    0.0000
  band No.  band energies     occupation
    111      -0.2101      2.00000
    112      -0.1585      2.00000
    113       1.8328      0.00000
    114       2.1626      0.00000
```

So r²SCAN+rVV10 has the valence top at (0, 0.5, 0) and the conduction bottom at (0, 0.5, 0), and its gap is 1.8328 − (-0.1585) = 1.991 eV. The least direct gap is 1.991 eV, at (0, 0.5, 0).

A semilocal functional tends to make gaps too narrow, so the levels were calculated again in the hybrid HSE06. A gap needs fewer k-points than a spectrum does. It was run at 500 eV on a 3×3×1 mesh, with the band edges' own points added at no weight where the mesh lacks them. r²SCAN was run first with the same settings and no rVV10, to give the starting orbitals and a gap to compare with.

```
 k-point     6 :       0.0000    0.5000    0.0000
  band No.  band energies     occupation
    111      -0.2059      2.00000
    112      -0.1551      2.00000
    113       1.8443      0.00000
    114       2.1750      0.00000
```

Its gap is 1.8443 − (-0.1551) = 1.999 eV, and its least direct gap among these few points 1.999 eV. The hybrid then took these settings and cycles.

```
ENCUT = 500
NBANDS = 128
GGA = PE
LHFCALC = True
HFSCREEN = 0.20787
PRECFOCK = Fast
```

```
       N       E                     dE             d eps       ncg     rms          rms(c)
DAV:   1    -0.133607153791E+03   -0.13361E+03   -0.57043E+00  2232   0.314E+01    0.228E+02
DAV:   2    -0.133665941655E+03   -0.58788E-01   -0.78648E-01  1784   0.295E+00    0.188E+02
DAV:   3    -0.133649466726E+03    0.16475E-01   -0.63670E-02  2288   0.981E-01    0.159E+02
DAV:   4    -0.133646940308E+03    0.25264E-02   -0.18372E-02  2008   0.466E-01    0.127E+02
DAV:   5    -0.133645791719E+03    0.11486E-02   -0.47546E-03  1776   0.235E-01    0.101E+02
DAV:   6    -0.133645884230E+03   -0.92510E-04   -0.27288E-03  1408   0.160E-01    0.811E+01
DAV:   7    -0.133646447879E+03   -0.56365E-03   -0.13585E-03  1040   0.115E-01    0.657E+01
DAV:   8    -0.133646960261E+03   -0.51238E-03   -0.79107E-04  1056   0.933E-02    0.533E+01
DAV:   9    -0.133647348819E+03   -0.38856E-03   -0.40235E-04   944   0.829E-02    0.426E+01
DAV:  10    -0.133647633621E+03   -0.28480E-03   -0.34944E-04   896   0.737E-02    0.339E+01
DAV:  11    -0.133647832276E+03   -0.19866E-03   -0.25732E-04   856   0.700E-02
   1 F= -.13364783E+03 E0= -.13364783E+03  d E =-.213373E-11
```

These are its levels at every point that was run.

```
 k-point     1 :       0.0000    0.0000    0.0000
  band No.  band energies     occupation
    111      -0.6689      2.00000
    112      -0.6129      2.00000
    113       2.3723      0.00000
    114       2.5493      0.00000
 k-point     2 :       0.3333    0.0000    0.0000
  band No.  band energies     occupation
    111      -0.6685      2.00000
    112      -0.6318      2.00000
    113       2.2926      0.00000
    114       2.5452      0.00000
 k-point     3 :       0.0000    0.3333    0.0000
  band No.  band energies     occupation
    111      -0.6553      2.00000
    112      -0.6218      2.00000
    113       2.1627      0.00000
    114       2.4906      0.00000
 k-point     4 :       0.3333    0.3333    0.0000
  band No.  band energies     occupation
    111      -0.7265      2.00000
    112      -0.6636      2.00000
    113       2.4035      0.00000
    114       2.5120      0.00000
 k-point     5 :      -0.3333    0.3333    0.0000
  band No.  band energies     occupation
    111      -0.6516      2.00000
    112      -0.6388      2.00000
    113       2.2632      0.00000
    114       2.5030      0.00000
 k-point     6 :       0.0000    0.5000    0.0000
  band No.  band energies     occupation
    111      -0.6198      2.00000
    112      -0.5905      2.00000
    113       2.0855      0.00000
    114       2.4529      0.00000
```

The valence top lies at (0, 0.5, 0) and the conduction bottom at (0, 0.5, 0), so the gap is 2.0855 − (-0.5905) = 2.676 eV. Among these points the least direct gap is 2.676 eV, at (0, 0.5, 0). At the same settings the hybrid thus changes the gap by +0.677 eV. Those settings, with no rVV10, a lower cutoff and fewer points, take the gap from r²SCAN+rVV10's 1.991 to 1.999 eV, which no error bar here covers. Against the gap of the spectrum's own bands, HSE06's lies 2.6760 − 1.9913 = 0.6847 eV higher. Moving all their empty levels up by that puts their least direct gap at 1.991 + 0.685 = 2.68 eV.

For an error bar both were run again on a 2×2×1 mesh. First r²SCAN, then HSE06:

```
 k-point     3 :       0.0000    0.5000    0.0000
  band No.  band energies     occupation
    111      -0.2025      2.00000
    112      -0.1487      2.00000
    113       1.8453      0.00000
    114       2.1714      0.00000
```

```
 k-point     2 :       0.5000    0.0000    0.0000
  band No.  band energies     occupation
    111      -0.6834      2.00000
    112      -0.5852      2.00000
    113       2.2829      0.00000
    114       2.5442      0.00000
 k-point     3 :       0.0000    0.5000    0.0000
  band No.  band energies     occupation
    111      -0.6184      2.00000
    112      -0.5873      2.00000
    113       2.0918      0.00000
    114       2.4523      0.00000
```

Here the gaps are 1.8453 − (-0.1487) = 1.994 eV and 2.0918 − (-0.5852) = 2.677 eV, so the hybrid's change is +0.683 eV. HSE06's gaps on the two meshes differ by |2.6760 − 2.6770| = 0.0010 eV.

Heavy atoms' orbitals make up part of the band edges, so r²SCAN was also run with spinors and spin–orbit coupling, self-consistently on a 2×2×1 mesh with the band edges' own points added. Without the coupling it gave edges that are already printed above. These are the edges with it, where each level holds one electron.

```
 k-point     3 :       0.0000    0.5000    0.0000
  band No.  band energies     occupation
    221      -0.1673      1.00000
    222      -0.1673      1.00000
    223      -0.1085      1.00000
    224      -0.1085      1.00000
    225       1.8452      0.00000
    226       1.8452      0.00000
    227       2.1024      0.00000
    228       2.1024      0.00000
```

The gap goes from 1.8453 − (-0.1487) = 1.994 eV to 1.8452 − (-0.1085) = 1.954 eV, a change of -0.040 eV. Added to HSE06's gap, that gives 2.64 eV. The spectrum below leaves the coupling out.

#### Which transitions are allowed

A transition's oscillator strength along an axis is f = ΔE |r|² / (ħ²/2m), with r the dipole between its two states, read from VASP's file WAVEDER. It is added up over degenerate levels, for one spin. ħ²/2m is 3.810 eV Å². Here and below, physical constants are CODATA's. V1 is the highest filled band and C1 the lowest empty one. Here a transition counts as allowed if f reaches 0.05 along some axis, as forbidden if it stays under 0.001, and as weak in between. These are the lowest at the points of the further run, among those from at most the 11 highest filled bands to at most the 7 lowest empty ones, with r²SCAN+rVV10's own energies.

At (0, 0.5, 0):

| ΔE (eV) | From | To | r² along x, y, z (Å²) | f along x | f along y | f along z | Kind |
| --- | --- | --- | --- | --- | --- | --- | --- |
| 1.991 | V1 (Br p 100%) | C1 (Se p 47% and Br p 45%) | 0.0006, 0.0076, 0.0027 | 0.0003 | 0.0040 | 0.0014 | weak |
| 2.043 | V2 (Br p 99%) | C1 (Se p 47% and Br p 45%) | 0.0096, 0.0172, 0.0075 | 0.0052 | 0.0092 | 0.0040 | weak |
| 2.122 | V3 (Br p 98%) | C1 (Se p 47% and Br p 45%) | 0.0355, 0.0068, 0.0203 | 0.0198 | 0.0038 | 0.0113 | weak |
| 2.194 | V4 (Br p 98%) | C1 (Se p 47% and Br p 45%) | 0.1159, 0.0211, 0.0022 | 0.0667 | 0.0121 | 0.0013 | allowed |
| 2.237 | V5 (Br p 98%) | C1 (Se p 47% and Br p 45%) | 0.0441, 0.0051, 0.0059 | 0.0259 | 0.0030 | 0.0035 | weak |
| 2.269 | V6 (Br p 98%) | C1 (Se p 47% and Br p 45%) | 0.0087, 0.0008, 0.0925 | 0.0052 | 0.0005 | 0.0551 | allowed |
| 2.311 | V7 (Br p 95%) | C1 (Se p 47% and Br p 45%) | 0.0264, 0.0470, 0.0175 | 0.0160 | 0.0285 | 0.0106 | weak |
| 2.321 | V1 (Br p 100%) | C2 (Ta d 78% and Br p 17%) | 0.0043, 0.0081, 0.0009 | 0.0027 | 0.0049 | 0.0005 | weak |
| 2.354 | V8 (Br p 97%) | C1 (Se p 47% and Br p 45%) | 0.0887, 0.0024, 0.0002 | 0.0548 | 0.0015 | 0.0001 | allowed |
| 2.373 | V2 (Br p 99%) | C2 (Ta d 78% and Br p 17%) | 0.0080, 0.0071, 0.0000 | 0.0050 | 0.0044 | 0.0000 | weak |
| 2.378 | V9 (Br p 98%) | C1 (Se p 47% and Br p 45%) | 0.0321, 0.0021, 0.0001 | 0.0200 | 0.0013 | 0.0001 | weak |
| 2.394 | V1 (Br p 100%) | C3 (Ta d 76% and Br p 18%) | 0.0000, 0.0009, 0.0000 | 0.0000 | 0.0006 | 0.0000 | forbidden |

At Γ:

| ΔE (eV) | From | To | r² along x, y, z (Å²) | f along x | f along y | f along z | Kind |
| --- | --- | --- | --- | --- | --- | --- | --- |
| 2.347 | V1 (Br p 97%) | C1 (Br p 49% and Se p 44%) | 0.0070, 0.0003, 0.0032 | 0.0043 | 0.0002 | 0.0019 | weak |
| 2.379 | V2 (Br p 97%) | C1 (Br p 49% and Se p 44%) | 0.0135, 0.0019, 0.0000 | 0.0084 | 0.0012 | 0.0000 | weak |
| 2.404 | V3 (Br p 99%) | C1 (Br p 49% and Se p 44%) | 0.0053, 0.0012, 0.0001 | 0.0033 | 0.0008 | 0.0001 | weak |
| 2.422 | V4 (Br p 98%) | C1 (Br p 49% and Se p 44%) | 0.0026, 0.0086, 0.0020 | 0.0016 | 0.0054 | 0.0012 | weak |
| 2.430 | V5 (Br p 96%) | C1 (Br p 49% and Se p 44%) | 0.1887, 0.0844, 0.0000 | 0.1203 | 0.0538 | 0.0000 | allowed |
| 2.438 | V6 (Br p 97%) | C1 (Br p 49% and Se p 44%) | 0.0109, 0.0078, 0.0332 | 0.0070 | 0.0050 | 0.0213 | weak |
| 2.495 | V7 (Br p 98%) | C1 (Br p 49% and Se p 44%) | 0.0052, 0.0052, 0.0361 | 0.0034 | 0.0034 | 0.0236 | weak |
| 2.510 | V1 (Br p 97%) | C2 (Ta d 71% and Br p 20%) | 0.0100, 0.1244, 0.0010 | 0.0066 | 0.0819 | 0.0007 | allowed |
| 2.534 | V8 (Br p 98%) | C1 (Br p 49% and Se p 44%) | 0.0129, 0.0012, 0.0008 | 0.0086 | 0.0008 | 0.0005 | weak |
| 2.542 | V2 (Br p 97%) | C2 (Ta d 71% and Br p 20%) | 0.0117, 0.0218, 0.0036 | 0.0078 | 0.0146 | 0.0024 | weak |
| 2.551 | V1 (Br p 97%) | C3 (Ta d 74% and Br p 21%) | 0.0035, 0.2444, 0.0002 | 0.0023 | 0.1636 | 0.0001 | allowed |
| 2.567 | V3 (Br p 99%) | C2 (Ta d 71% and Br p 20%) | 0.0032, 0.0649, 0.0036 | 0.0022 | 0.0437 | 0.0024 | weak |

The lowest transition, at (0, 0.5, 0), goes from Br p 100% to Se p 47% and Br p 45%. It is weak, with f = 0.004 along y. The lowest allowed one at the points listed lies 0.203 eV higher, at (0, 0.5, 0).

#### The spectrum

These are rows of VASP's imaginary part, every 0.1 eV and then every 0.5, on the 4×4×2 mesh, from just under the gap, before any shift.

```
  frequency dependent IMAGINARY DIELECTRIC FUNCTION (independent particle, no local field effects) density-density
     E(ev)      X         Y         Z        XY        YZ        ZX
    1.700000    0.000000    0.000000    0.000000    0.000000    0.000000    0.000000
    1.800000    0.000000    0.000000    0.000000    0.000000    0.000000    0.000000
    1.900000    0.000000    0.000000    0.000000    0.000000    0.000000    0.000000
    2.000000    0.000564    0.000764    0.000420   -0.000421   -0.000459    0.000346
    2.100000    0.024401    0.026677    0.026559   -0.019810   -0.016286    0.014763
    2.200000    0.257317    0.095678    0.152111   -0.106649   -0.034095    0.060444
    2.300000    0.967604    0.267419    0.312839   -0.383869   -0.032505    0.029098
    2.400000    2.283690    0.742062    0.540677   -0.929656   -0.085528    0.212781
    2.500000    3.998482    1.388012    1.224858   -0.951297   -0.065565    0.458638
    2.600000    6.125854    2.433230    1.618083   -1.260584   -0.395265    0.499500
    2.700000    9.132118    5.184678    2.973600   -2.086313   -0.777860    0.842909
    2.800000   11.340189    6.337638    4.889319   -4.214660   -0.381932    1.528901
    2.900000    9.139778    6.883452    5.877337   -2.908936    0.170761    0.460620
    3.000000    8.943267    6.729947    5.756107   -2.947317   -0.056037    0.521955
    3.100000    8.149581    7.809548    7.008859   -0.631480   -0.103749    0.115585
    3.200000    8.575908    8.916816    6.713565   -1.004251   -0.417421    0.670018
    3.300000    8.753797    9.178155    7.309784   -1.144554   -1.193362   -0.063839
    3.400000    8.662729    9.359417    5.605943   -0.521879   -1.127060   -0.143606
    3.500000    8.926675    7.724521    6.104832   -0.122424   -1.051383    0.112598
    3.600000    6.565488    6.831279    5.575688   -0.624320   -0.655907    0.453268
    3.700000    4.513521    5.881197    5.292954    0.593857   -0.720811   -0.286275
    3.800000    4.662289    6.198032    4.972219    0.689653   -0.141021   -0.239572
    3.900000    4.362187    5.220959    5.146169    0.460272   -0.351594   -0.342703
    4.000000    3.844225    4.179105    4.190494    0.735824   -0.300755   -0.480717
    4.100000    3.324480    3.467094    3.422721    0.466237    0.191884   -0.117842
    4.200000    2.851380    2.988329    3.552191    0.428969    0.337385    0.138599
    4.300000    2.068774    2.200029    2.843333    0.082776    0.453828    0.151259
    4.400000    1.237239    1.455820    2.115892    0.148884    0.358313   -0.075437
    4.500000    1.180610    1.412678    2.035047    0.106175    0.141032   -0.001050
    4.600000    1.226063    1.242807    1.684306    0.096865    0.310417    0.233258
    4.700000    0.984100    1.326515    2.082175    0.294239    0.445924    0.101986
    4.800000    0.928304    1.298496    1.902002    0.600221    0.385075    0.027928
    4.900000    1.405696    1.668041    2.196675    0.618344    0.331197   -0.234105
    5.000000    0.966012    1.319396    2.175800    0.535130    0.247902   -0.241228
    5.100000    1.251568    1.520879    2.278414    0.607406    0.244990   -0.193494
    5.200000    1.224522    1.978316    3.508317    0.852998    0.744122   -0.098579
    5.300000    1.738835    2.392770    3.298138    0.384668    0.050313   -0.269817
    5.400000    2.010381    2.541954    3.428290    0.063871    0.270331   -0.130047
    5.500000    2.354910    3.007797    3.425733    0.028543    0.432948   -0.173841
    5.600000    3.060730    2.670004    3.261476   -0.504397    0.606419    0.180612
    5.700000    2.743001    2.469521    2.949397   -0.330068    0.161635    0.199802
    5.800000    2.928246    2.379951    2.439937   -0.321361   -0.014065   -0.027129
    5.900000    2.925333    2.197614    1.510561   -0.672019   -0.108243   -0.131830
    6.000000    2.088103    2.272563    1.479396   -0.104122    0.000012    0.042044
    6.100000    2.587103    2.523205    2.199064   -0.449663   -0.122340    0.230334
    6.200000    2.451686    2.244456    2.396049   -0.393169   -0.113412    0.004955
    6.300000    1.985369    2.149661    2.017690   -0.122813    0.005999    0.030248
    6.400000    2.872117    2.490768    3.094355   -0.042002    0.279240    0.423874
    6.500000    1.806892    2.111967    2.336155   -0.073766    0.117378    0.069331
    6.600000    1.553320    2.030793    2.494288   -0.166610    0.266275    0.194066
    6.700000    1.444660    2.098800    2.341474    0.397164    0.207207   -0.042441
    6.800000    2.934929    2.502369    3.058351    0.441822   -0.393195   -0.638355
    6.900000    2.573191    2.447778    2.736920   -0.247629    0.338548    0.144368
    7.000000    2.742856    2.942623    2.193657   -0.358373   -0.062745    0.093087
    7.100000    2.796488    3.638326    2.509200    0.323001   -0.146091    0.025236
    7.200000    3.025405    2.768261    3.040364   -0.242691   -0.106085   -0.033442
    7.300000    3.032355    2.926594    4.285258    0.265679    0.056180   -0.372406
    7.400000    2.493992    2.343203    3.129553    0.168769   -0.233733   -0.326700
    7.500000    2.618262    2.564472    2.425993    0.012100   -0.035168    0.139995
    7.600000    4.205780    5.340755    3.196976    1.728715   -0.217495   -0.143528
    7.700000    3.178557    3.177949    2.770122    0.298742    0.019104   -0.034039
    7.800000    2.706441    3.264645    2.276604    0.645917   -0.384747   -0.194932
    7.900000    2.681983    2.883968    2.454875    0.184042   -0.021913   -0.106750
    8.000000    2.677774    2.862960    2.118988   -0.044676   -0.101932    0.091705
    8.100000    3.010144    2.936178    3.291869    0.350013    0.209770   -0.119018
    8.200000    2.951327    2.917204    3.034260    0.244817   -0.054066   -0.031374
    8.300000    2.912863    2.863121    3.206887    0.152356    0.006045    0.093519
    8.400000    3.283537    3.087619    3.269422    0.179395    0.108889   -0.089273
    8.500000    3.148196    2.786502    3.169151    0.112498   -0.017062    0.132950
    8.600000    3.097090    2.826986    3.054597   -0.065695    0.109523   -0.076852
    8.700000    3.305882    2.863670    3.128972    0.008439    0.029856   -0.156183
    8.800000    3.385975    3.216300    3.088946   -0.122185   -0.192322    0.103865
    8.900000    3.561632    3.689953    3.345826   -0.115135    0.057196   -0.039032
    9.000000    3.608594    3.446172    3.143030   -0.362440    0.031615    0.060533
    9.100000    3.661946    3.541356    3.467638   -0.126886    0.028227    0.038756
    9.200000    3.935017    3.471946    4.073826   -0.350001    0.112855    0.110019
    9.300000    3.892080    3.977835    3.851808   -0.181379   -0.119940    0.120356
    9.400000    3.617367    4.048572    3.607070   -0.177999   -0.247616    0.082599
    9.500000    4.135467    4.600713    3.978920   -0.293303    0.021569    0.162152
    9.600000    4.148177    4.230276    3.696871   -0.144633   -0.056657    0.029653
    9.700000    3.883874    4.179034    3.837136    0.029112    0.006791    0.205579
    9.800000    3.913711    4.026030    3.808908    0.008099    0.012339    0.016557
    9.900000    3.877220    3.625500    3.429916    0.002952   -0.023234    0.064844
   10.000000    3.803368    3.519943    3.451357   -0.043601   -0.053982   -0.135014
   10.100000    3.517186    3.581616    3.458358   -0.185869   -0.240701   -0.082606
   10.200000    3.391448    3.543835    3.529955   -0.047988   -0.120358    0.021662
   10.300000    3.853044    3.746905    3.654310    0.023880   -0.262096    0.078196
   10.400000    3.651747    3.694811    3.430059   -0.115880   -0.118955   -0.127354
   10.500000    3.890846    4.003614    3.472534   -0.196123    0.020635   -0.082863
   10.600000    3.619318    3.505804    3.519565    0.104286   -0.092356   -0.049498
   10.700000    3.239496    3.345475    3.145086    0.079709   -0.077227   -0.125936
   10.800000    3.444864    3.258681    3.403937    0.028077    0.013895   -0.031357
   10.900000    3.248651    3.164540    3.543459    0.032223    0.010972   -0.030498
   11.000000    3.578535    3.336343    3.523564   -0.117227    0.120199   -0.145146
   11.100000    3.070427    3.125445    3.189812   -0.078086   -0.050098   -0.026917
   11.200000    3.243700    3.164465    3.351050   -0.028864   -0.012469   -0.013876
   11.300000    3.102744    3.293230    3.142742    0.054463   -0.055257    0.084482
   11.400000    3.218096    3.286029    3.307324    0.087690    0.068301    0.039798
   11.500000    3.017344    3.208287    3.214253   -0.050594    0.002348   -0.044619
   11.600000    3.159042    3.316410    3.032328   -0.108335    0.000294    0.007702
   11.700000    3.194792    3.190040    3.188744    0.060725    0.010490    0.014900
   11.800000    3.246434    3.099404    3.164683    0.036281    0.025898   -0.049519
   11.900000    3.269675    3.405463    3.469749   -0.034007    0.036745    0.047606
   12.000000    3.281053    3.443154    3.433815    0.104075    0.108905    0.127901
   12.500000    2.825330    2.948446    2.788650   -0.010550    0.035627    0.006478
   13.000000    2.754493    2.701482    2.839130   -0.094953    0.016244   -0.035567
   13.500000    2.490033    2.535215    2.703712   -0.110711   -0.035173    0.093990
   14.000000    2.101421    2.166820    2.183503    0.006033    0.061708    0.023152
   14.500000    1.976292    1.829006    1.857003    0.029250   -0.021672    0.018180
   15.000000    1.693707    1.591948    1.671283   -0.031390    0.010600   -0.005638
   15.500000    1.343240    1.386684    1.392865   -0.036194    0.003032   -0.019302
   16.000000    1.226765    1.160207    1.157303    0.034553   -0.040253    0.020317
   16.500000    1.171241    1.136388    1.283752    0.031661    0.088713   -0.007939
   17.000000    1.068572    0.896837    0.955137   -0.108213    0.011975    0.079025
   17.500000    0.770901    0.749175    0.765644   -0.006566   -0.002397   -0.010403
   18.000000    0.646637    0.660276    0.677307    0.002800   -0.003454   -0.001175
   18.500000    0.680996    0.670801    0.612986   -0.004548   -0.008558   -0.018134
   19.000000    0.604327    0.638879    0.667109    0.022107    0.019040   -0.000472
   19.500000    0.574693    0.614600    0.610628    0.007793    0.008566   -0.015877
   20.000000    0.542063    0.537132    0.537039   -0.002170    0.011881    0.004755
   20.500000    0.468795    0.470904    0.480719    0.017912   -0.000420   -0.012600
   21.000000    0.437295    0.448621    0.446938    0.013577    0.004777    0.001294
   21.500000    0.412514    0.390254    0.429777   -0.002218    0.011748    0.006147
   22.000000    0.353423    0.348840    0.372018   -0.001780    0.012587   -0.002656
   22.500000    0.304818    0.309693    0.324713    0.008791   -0.008619   -0.000443
   23.000000    0.265478    0.273096    0.290296    0.006205   -0.001504   -0.006779
   23.500000    0.253741    0.249670    0.244238   -0.009799    0.002277   -0.004690
   24.000000    0.221831    0.209994    0.220730    0.000289   -0.006818    0.000430
```

Every transition under 30 eV was moved up by the 0.685 eV that brings the gap to HSE06's, with its dipole kept, and ε₁ was found again. That takes the mean static permittivity from 5.54 to 4.99, with principal values from 4.73 to 5.35.

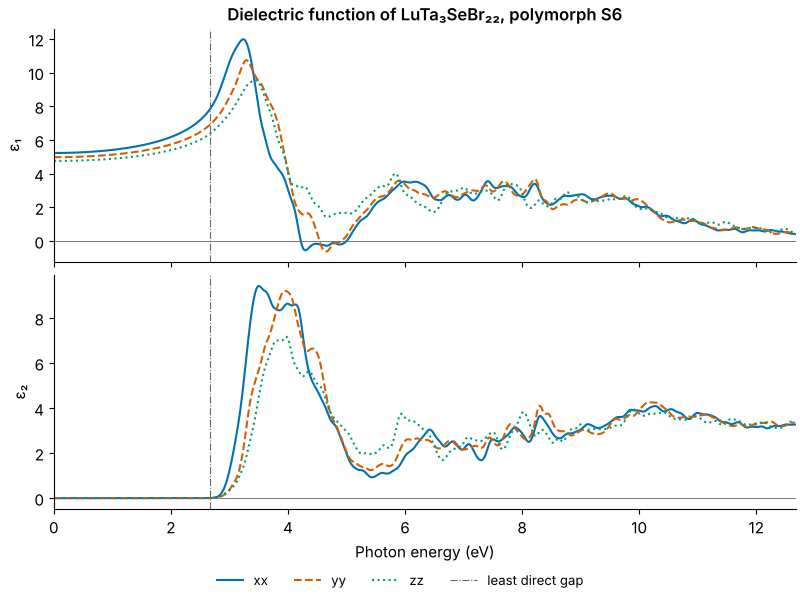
The real (top) and imaginary (bottom) diagonal parts of the dielectric tensor from independent transitions in r²SCAN+rVV10, moved up by 0.68 eV to HSE06's gap, smoothed by 0.05 eV.

The table gives the tensor that results, in the axes above, each value as a mean over 0.02 eV. The complex index is n + ik = √ε, the absorption coefficient is α = 4πk/λ, and the reflectance face on is |(√ε − 1)/(√ε + 1)|². In the table n, k and α are those of the mean of the tensor's diagonal, and R is the mean over its three principal polarisations.

| Energy (eV) | ε₁ xx | ε₁ yy | ε₁ zz | ε₁ xy | ε₁ xz | ε₁ yz | ε₂ xx | ε₂ yy | ε₂ zz | ε₂ xy | ε₂ xz | ε₂ yz | n | k | α (1/µm) | R (%) |
| --- | --- | --- | --- | --- | --- | --- | --- | --- | --- | --- | --- | --- | --- | --- | --- | --- |
| 0.0 | 5.23 | 4.98 | 4.76 | -0.20 | 0.07 | -0.07 | 0.00 | 0.00 | 0.00 | 0.00 | 0.00 | 0.00 | 2.233 | 0.000 | 0.00 | 14.5 |
| 0.5 | 5.27 | 5.01 | 4.79 | -0.20 | 0.07 | -0.07 | 0.00 | 0.00 | 0.00 | 0.00 | 0.00 | 0.00 | 2.241 | 0.000 | 0.00 | 14.7 |
| 1.0 | 5.41 | 5.13 | 4.89 | -0.22 | 0.08 | -0.08 | 0.00 | 0.00 | 0.00 | 0.00 | 0.00 | 0.00 | 2.267 | 0.000 | 0.00 | 15.0 |
| 1.5 | 5.68 | 5.35 | 5.07 | -0.26 | 0.09 | -0.09 | 0.00 | 0.00 | 0.00 | 0.00 | 0.00 | 0.00 | 2.317 | 0.000 | 0.00 | 15.7 |
| 1.7 | 5.84 | 5.48 | 5.18 | -0.28 | 0.10 | -0.09 | 0.00 | 0.00 | 0.00 | 0.00 | 0.00 | 0.00 | 2.345 | 0.000 | 0.00 | 16.1 |
| 1.8 | 5.94 | 5.55 | 5.25 | -0.30 | 0.10 | -0.09 | 0.00 | 0.00 | 0.00 | 0.00 | 0.00 | 0.00 | 2.362 | 0.000 | 0.00 | 16.4 |
| 1.9 | 6.05 | 5.64 | 5.32 | -0.31 | 0.11 | -0.10 | 0.00 | 0.00 | 0.00 | 0.00 | 0.00 | 0.00 | 2.381 | 0.000 | 0.00 | 16.6 |
| 2.0 | 6.17 | 5.73 | 5.40 | -0.33 | 0.12 | -0.10 | 0.00 | 0.00 | 0.00 | 0.00 | 0.00 | 0.00 | 2.401 | 0.000 | 0.00 | 16.9 |
| 2.1 | 6.31 | 5.84 | 5.49 | -0.35 | 0.12 | -0.11 | 0.00 | 0.00 | 0.00 | 0.00 | 0.00 | 0.00 | 2.425 | 0.000 | 0.00 | 17.3 |
| 2.2 | 6.48 | 5.96 | 5.59 | -0.38 | 0.13 | -0.12 | 0.00 | 0.00 | 0.00 | 0.00 | 0.00 | 0.00 | 2.452 | 0.000 | 0.00 | 17.6 |
| 2.3 | 6.67 | 6.11 | 5.71 | -0.41 | 0.15 | -0.12 | 0.00 | 0.00 | 0.00 | 0.00 | 0.00 | 0.00 | 2.482 | 0.000 | 0.00 | 18.1 |
| 2.4 | 6.90 | 6.27 | 5.85 | -0.46 | 0.16 | -0.13 | 0.00 | 0.00 | 0.00 | 0.00 | 0.00 | 0.00 | 2.518 | 0.000 | 0.00 | 18.6 |
| 2.5 | 7.17 | 6.47 | 6.01 | -0.51 | 0.18 | -0.15 | 0.00 | 0.00 | 0.00 | 0.00 | 0.00 | 0.00 | 2.559 | 0.000 | 0.00 | 19.1 |
| 2.6 | 7.52 | 6.70 | 6.20 | -0.58 | 0.20 | -0.16 | 0.00 | 0.00 | 0.00 | 0.00 | 0.00 | 0.00 | 2.609 | 0.000 | 0.00 | 19.8 |
| 2.7 | 7.97 | 7.00 | 6.45 | -0.68 | 0.24 | -0.18 | 0.00 | 0.00 | 0.00 | 0.00 | 0.00 | 0.00 | 2.672 | 0.000 | 0.01 | 20.6 |
| 2.8 | 8.61 | 7.38 | 6.77 | -0.83 | 0.29 | -0.21 | 0.03 | 0.03 | 0.03 | -0.02 | 0.02 | -0.02 | 2.755 | 0.006 | 0.17 | 21.7 |
| 2.9 | 9.57 | 7.87 | 7.15 | -1.07 | 0.31 | -0.22 | 0.32 | 0.11 | 0.17 | -0.13 | 0.05 | -0.03 | 2.864 | 0.035 | 1.02 | 23.1 |
| 3.0 | 10.65 | 8.55 | 7.56 | -1.31 | 0.43 | -0.27 | 1.15 | 0.32 | 0.35 | -0.46 | 0.04 | -0.04 | 2.989 | 0.101 | 3.09 | 24.6 |
| 3.1 | 11.40 | 9.15 | 8.05 | -1.17 | 0.52 | -0.27 | 2.53 | 0.77 | 0.58 | -0.98 | 0.24 | -0.09 | 3.095 | 0.209 | 6.58 | 26.2 |
| 3.2 | 11.88 | 10.29 | 8.60 | -0.99 | 0.52 | -0.35 | 3.94 | 1.38 | 1.16 | -0.87 | 0.52 | -0.06 | 3.220 | 0.335 | 10.88 | 28.0 |
| 3.3 | 12.07 | 11.44 | 9.46 | -1.20 | 0.53 | -0.40 | 6.28 | 3.14 | 1.73 | -1.17 | 0.59 | -0.45 | 3.361 | 0.553 | 18.49 | 30.3 |
| 3.4 | 10.29 | 10.06 | 9.53 | -1.32 | 0.27 | 0.09 | 8.67 | 4.63 | 2.81 | -2.02 | 0.76 | -0.54 | 3.261 | 0.823 | 28.37 | 30.7 |
| 3.5 | 7.39 | 9.28 | 9.51 | -0.07 | -0.47 | 0.13 | 9.78 | 5.37 | 4.37 | -3.02 | 0.80 | 0.06 | 3.131 | 1.039 | 36.86 | 31.6 |
| 3.6 | 6.09 | 8.81 | 8.55 | 0.64 | -0.07 | -0.87 | 9.56 | 7.15 | 5.91 | -2.92 | 0.48 | -0.13 | 3.056 | 1.234 | 45.02 | 32.5 |
| 3.7 | 4.44 | 8.21 | 7.80 | 1.99 | -0.30 | -0.29 | 9.27 | 7.26 | 6.50 | -2.83 | 0.51 | -0.21 | 2.922 | 1.314 | 49.26 | 33.0 |
| 3.8 | 4.41 | 7.30 | 6.14 | 1.73 | -0.36 | -0.31 | 9.11 | 8.48 | 7.00 | -0.94 | 0.16 | -0.14 | 2.835 | 1.445 | 55.66 | 33.1 |
| 3.9 | 3.84 | 5.83 | 5.31 | 1.81 | -1.07 | -1.14 | 8.28 | 9.23 | 6.71 | -0.75 | 0.47 | -0.75 | 2.691 | 1.500 | 59.29 | 32.7 |
| 4.0 | 2.95 | 4.10 | 4.25 | 1.94 | -0.56 | -0.10 | 8.84 | 9.17 | 7.62 | -0.47 | -0.03 | -1.12 | 2.560 | 1.669 | 67.67 | 34.2 |
| 4.1 | 1.88 | 2.03 | 3.41 | 1.56 | -0.07 | 0.40 | 8.50 | 8.90 | 5.91 | -0.02 | -0.21 | -1.15 | 2.301 | 1.688 | 70.17 | 33.2 |
| 4.2 | 0.10 | 1.76 | 2.84 | 1.03 | -0.10 | 0.55 | 8.57 | 7.68 | 5.79 | -0.31 | 0.12 | -0.73 | 2.131 | 1.724 | 73.40 | 33.4 |
| 4.3 | -0.68 | 1.44 | 3.40 | 1.71 | -0.70 | 0.28 | 6.02 | 6.23 | 5.67 | -0.72 | 0.52 | -0.68 | 1.939 | 1.540 | 67.13 | 31.2 |
| 4.4 | -0.03 | 1.74 | 2.47 | 1.75 | -0.75 | 0.54 | 5.16 | 6.84 | 5.48 | 0.74 | -0.36 | -0.79 | 1.922 | 1.516 | 67.60 | 31.2 |
| 4.5 | -0.02 | 0.82 | 2.29 | 1.31 | -0.33 | 0.59 | 4.89 | 6.40 | 4.94 | 0.67 | -0.27 | -0.24 | 1.808 | 1.496 | 68.23 | 30.2 |
| 4.6 | -0.17 | -0.51 | 1.56 | 0.94 | -0.20 | 0.88 | 4.31 | 5.13 | 4.91 | 0.70 | -0.23 | -0.25 | 1.594 | 1.500 | 69.94 | 30.8 |
| 4.7 | -0.37 | -0.55 | 1.50 | 0.49 | -0.04 | 1.02 | 3.39 | 3.73 | 3.81 | 0.78 | -0.47 | -0.17 | 1.385 | 1.314 | 62.61 | 28.1 |
| 4.8 | 0.00 | -0.03 | 1.76 | -0.08 | 0.20 | 0.89 | 3.53 | 3.57 | 3.81 | 0.24 | 0.02 | 0.40 | 1.459 | 1.246 | 60.63 | 25.0 |
| 4.9 | -0.26 | -0.16 | 1.62 | 0.16 | -0.06 | 0.56 | 2.70 | 2.65 | 3.37 | 0.48 | -0.02 | 0.24 | 1.292 | 1.126 | 55.91 | 23.4 |
| 5.0 | -0.06 | 0.17 | 1.81 | 0.18 | -0.15 | 0.56 | 2.08 | 2.15 | 2.97 | 0.14 | 0.07 | 0.46 | 1.250 | 0.961 | 48.68 | 19.4 |
| 5.1 | 0.62 | 1.00 | 1.66 | 0.24 | 0.04 | 0.18 | 1.44 | 1.71 | 2.52 | 0.26 | -0.03 | 0.38 | 1.280 | 0.738 | 38.17 | 11.4 |
| 5.2 | 1.06 | 1.33 | 1.92 | 0.25 | 0.03 | 0.36 | 1.18 | 1.45 | 2.05 | 0.10 | 0.07 | 0.20 | 1.333 | 0.585 | 30.81 | 8.1 |
| 5.3 | 1.34 | 1.81 | 2.63 | 0.36 | -0.05 | 0.47 | 1.30 | 1.43 | 2.12 | 0.19 | 0.24 | 0.44 | 1.490 | 0.544 | 29.20 | 8.4 |
| 5.4 | 1.67 | 2.03 | 2.66 | 0.51 | -0.16 | 0.29 | 0.82 | 1.14 | 1.99 | 0.23 | 0.08 | 0.42 | 1.520 | 0.434 | 23.75 | 7.0 |
| 5.5 | 2.22 | 2.54 | 3.13 | 0.39 | -0.22 | 0.22 | 1.10 | 1.48 | 2.03 | 0.68 | -0.07 | 0.28 | 1.686 | 0.456 | 25.40 | 9.0 |
| 5.6 | 2.40 | 2.64 | 3.39 | 0.25 | -0.15 | 0.19 | 1.19 | 1.54 | 2.09 | 0.62 | -0.21 | 0.33 | 1.739 | 0.461 | 26.18 | 9.8 |
| 5.7 | 2.69 | 2.77 | 2.93 | 0.02 | -0.03 | 0.08 | 1.02 | 1.37 | 1.95 | 0.55 | -0.13 | 0.38 | 1.725 | 0.420 | 24.24 | 9.5 |
| 5.8 | 3.07 | 3.22 | 4.03 | -0.04 | -0.06 | 0.28 | 1.22 | 1.43 | 2.30 | 0.59 | -0.18 | 0.33 | 1.905 | 0.433 | 25.44 | 11.8 |
| 5.9 | 3.45 | 3.70 | 4.05 | -0.29 | -0.10 | -0.09 | 1.31 | 2.06 | 3.86 | 0.82 | -0.14 | 0.76 | 2.022 | 0.596 | 35.61 | 15.3 |
| 6.0 | 3.66 | 3.54 | 2.96 | -0.68 | 0.08 | -0.16 | 1.88 | 2.59 | 3.48 | 0.35 | -0.31 | 0.06 | 1.960 | 0.676 | 41.12 | 15.5 |
| 6.1 | 3.51 | 2.96 | 2.87 | -0.46 | 0.21 | 0.13 | 2.09 | 2.63 | 3.70 | 0.15 | -0.08 | 0.40 | 1.911 | 0.735 | 45.42 | 15.5 |
| 6.2 | 3.58 | 2.90 | 2.32 | -0.73 | 0.29 | -0.15 | 2.43 | 2.87 | 3.24 | -0.14 | -0.14 | 0.36 | 1.874 | 0.760 | 47.75 | 15.7 |
| 6.3 | 3.30 | 2.84 | 1.95 | -0.27 | 0.23 | -0.32 | 2.47 | 2.44 | 2.90 | -0.31 | 0.25 | 0.54 | 1.795 | 0.725 | 46.30 | 14.3 |
| 6.4 | 3.15 | 2.69 | 1.99 | -0.27 | -0.29 | -0.41 | 3.09 | 2.68 | 3.26 | -0.38 | 0.12 | 0.26 | 1.816 | 0.829 | 53.77 | 16.1 |
| 6.5 | 2.28 | 2.43 | 1.68 | -0.17 | 0.07 | -0.30 | 2.73 | 2.26 | 2.56 | -0.28 | -0.03 | 0.08 | 1.647 | 0.764 | 50.31 | 13.4 |
| 6.6 | 2.27 | 2.82 | 2.16 | 0.21 | 0.03 | -0.20 | 2.63 | 2.28 | 1.62 | -0.49 | -0.08 | -0.08 | 1.684 | 0.647 | 43.29 | 11.8 |
| 6.7 | 2.75 | 3.17 | 3.02 | -0.10 | 0.12 | -0.06 | 2.21 | 2.61 | 1.70 | -0.14 | 0.10 | 0.07 | 1.826 | 0.594 | 40.37 | 12.4 |
| 6.8 | 2.75 | 2.75 | 2.84 | 0.04 | 0.01 | -0.16 | 2.68 | 2.59 | 2.05 | -0.47 | 0.19 | -0.08 | 1.800 | 0.679 | 46.79 | 13.3 |
| 6.9 | 2.36 | 2.57 | 3.03 | 0.45 | -0.20 | 0.04 | 2.36 | 2.31 | 2.40 | -0.32 | 0.06 | -0.14 | 1.760 | 0.669 | 46.81 | 13.1 |
| 7.0 | 2.75 | 2.79 | 3.41 | 0.28 | -0.06 | 0.25 | 1.98 | 2.21 | 2.23 | -0.13 | 0.00 | 0.04 | 1.824 | 0.587 | 41.64 | 12.4 |
| 7.1 | 2.43 | 2.87 | 2.53 | 0.32 | -0.08 | 0.04 | 2.56 | 2.08 | 2.49 | -0.23 | 0.36 | 0.28 | 1.751 | 0.677 | 48.74 | 13.0 |
| 7.2 | 2.41 | 3.04 | 2.81 | 0.31 | -0.21 | -0.23 | 1.80 | 2.20 | 2.43 | -0.05 | 0.08 | 0.13 | 1.767 | 0.607 | 44.27 | 12.0 |
| 7.3 | 2.97 | 3.07 | 2.96 | 0.64 | -0.35 | -0.23 | 1.55 | 1.92 | 2.36 | -0.14 | 0.16 | 0.28 | 1.814 | 0.536 | 39.66 | 12.0 |
| 7.4 | 3.89 | 3.71 | 3.19 | 0.61 | -0.41 | -0.41 | 2.05 | 2.68 | 2.81 | 0.69 | -0.25 | 0.09 | 1.998 | 0.629 | 47.21 | 14.9 |
| 7.5 | 3.03 | 2.85 | 2.86 | -0.34 | 0.28 | 0.08 | 2.70 | 2.37 | 2.90 | 0.26 | -0.38 | -0.15 | 1.852 | 0.718 | 54.56 | 14.6 |
| 7.6 | 3.13 | 3.16 | 2.16 | -0.24 | 0.21 | -0.31 | 2.52 | 2.20 | 2.53 | -0.27 | 0.25 | 0.15 | 1.807 | 0.669 | 51.56 | 13.4 |
| 7.7 | 3.28 | 3.54 | 3.17 | 0.39 | -0.14 | -0.28 | 2.58 | 2.84 | 2.15 | -0.32 | 0.11 | -0.15 | 1.938 | 0.651 | 50.79 | 14.5 |
| 7.8 | 3.41 | 3.01 | 3.47 | 0.16 | -0.15 | 0.05 | 2.86 | 3.32 | 2.95 | 0.28 | 0.02 | 0.05 | 1.973 | 0.772 | 61.03 | 16.4 |
| 7.9 | 2.85 | 2.72 | 3.24 | 0.47 | -0.24 | -0.07 | 3.14 | 2.89 | 3.00 | -0.14 | -0.07 | -0.13 | 1.889 | 0.797 | 63.78 | 16.0 |
| 8.0 | 2.60 | 2.64 | 2.68 | 0.42 | -0.01 | 0.00 | 2.91 | 2.62 | 4.24 | 0.09 | -0.24 | 0.10 | 1.849 | 0.881 | 71.43 | 16.8 |
| 8.1 | 2.66 | 3.23 | 1.77 | 0.45 | 0.10 | -0.11 | 2.35 | 2.47 | 3.03 | 0.18 | -0.16 | -0.01 | 1.762 | 0.742 | 60.95 | 14.3 |
| 8.2 | 3.51 | 3.70 | 1.82 | 0.49 | 0.13 | -0.08 | 2.76 | 2.68 | 2.38 | -0.01 | 0.07 | -0.12 | 1.870 | 0.697 | 57.91 | 14.6 |
| 8.3 | 2.78 | 2.59 | 2.49 | -0.16 | -0.15 | -0.09 | 3.87 | 4.70 | 3.16 | 1.19 | -0.16 | -0.23 | 1.914 | 1.022 | 85.96 | 19.5 |
| 8.4 | 2.42 | 2.75 | 2.08 | 0.33 | -0.07 | -0.23 | 3.18 | 3.21 | 2.69 | 0.32 | -0.13 | -0.14 | 1.773 | 0.853 | 72.64 | 15.7 |
| 8.5 | 2.16 | 1.71 | 2.12 | -0.52 | 0.06 | 0.00 | 2.82 | 3.41 | 2.35 | 0.73 | -0.27 | -0.46 | 1.655 | 0.865 | 74.48 | 15.4 |
| 8.6 | 2.39 | 2.18 | 2.93 | -0.45 | 0.29 | 0.36 | 2.65 | 2.98 | 2.80 | 0.14 | 0.06 | 0.13 | 1.769 | 0.794 | 69.24 | 15.1 |
| 8.7 | 2.73 | 2.34 | 2.74 | -0.13 | -0.04 | 0.09 | 2.62 | 2.85 | 2.10 | -0.03 | 0.05 | -0.09 | 1.765 | 0.714 | 62.98 | 13.5 |
| 8.8 | 2.52 | 2.00 | 2.77 | -0.31 | -0.02 | -0.08 | 2.95 | 2.77 | 3.10 | 0.20 | -0.16 | 0.09 | 1.767 | 0.831 | 74.16 | 15.5 |
| 8.9 | 2.79 | 2.47 | 2.60 | -0.10 | 0.23 | -0.03 | 2.97 | 2.86 | 2.99 | 0.23 | 0.01 | -0.14 | 1.811 | 0.812 | 73.21 | 15.4 |
| 9.0 | 2.84 | 2.53 | 2.74 | -0.25 | -0.07 | 0.13 | 3.10 | 3.01 | 3.50 | 0.13 | 0.00 | 0.08 | 1.856 | 0.862 | 78.67 | 16.6 |
| 9.1 | 2.79 | 2.29 | 2.11 | -0.22 | 0.13 | -0.11 | 3.39 | 3.08 | 2.89 | 0.26 | -0.04 | -0.04 | 1.779 | 0.876 | 80.84 | 16.2 |
| 9.2 | 2.50 | 2.44 | 2.35 | -0.32 | -0.03 | 0.01 | 3.22 | 2.87 | 3.20 | 0.17 | 0.13 | -0.01 | 1.784 | 0.868 | 80.93 | 16.2 |
| 9.3 | 2.51 | 2.51 | 2.39 | -0.38 | 0.07 | 0.01 | 3.08 | 2.81 | 3.06 | -0.11 | -0.02 | 0.14 | 1.780 | 0.837 | 78.90 | 15.6 |
| 9.4 | 2.64 | 2.75 | 2.37 | -0.27 | 0.16 | -0.11 | 3.28 | 2.92 | 3.07 | 0.07 | -0.09 | 0.04 | 1.819 | 0.850 | 80.98 | 16.2 |
| 9.5 | 2.67 | 2.83 | 2.46 | -0.30 | -0.01 | -0.05 | 3.43 | 3.30 | 3.07 | -0.07 | 0.07 | -0.17 | 1.853 | 0.882 | 84.90 | 16.9 |
| 9.6 | 2.68 | 2.56 | 2.40 | -0.41 | 0.06 | 0.10 | 3.71 | 3.70 | 3.33 | -0.18 | -0.03 | 0.08 | 1.863 | 0.961 | 93.50 | 18.3 |
| 9.7 | 2.46 | 2.49 | 2.62 | -0.07 | 0.09 | -0.08 | 3.64 | 3.49 | 3.34 | -0.36 | 0.12 | 0.05 | 1.848 | 0.944 | 92.82 | 17.9 |
| 9.8 | 2.67 | 2.69 | 2.79 | -0.18 | 0.04 | 0.01 | 3.81 | 3.74 | 3.63 | -0.09 | 0.00 | 0.07 | 1.914 | 0.974 | 96.73 | 18.9 |
| 9.9 | 2.06 | 2.39 | 2.19 | -0.04 | 0.00 | -0.24 | 3.79 | 3.45 | 4.11 | -0.28 | 0.07 | 0.03 | 1.816 | 1.041 | 104.50 | 19.4 |
| 10.0 | 2.04 | 2.39 | 1.86 | -0.11 | 0.03 | -0.17 | 3.84 | 3.83 | 3.68 | -0.24 | 0.08 | -0.07 | 1.793 | 1.055 | 106.96 | 19.6 |
| 10.1 | 2.17 | 2.35 | 1.93 | -0.02 | 0.06 | -0.01 | 3.76 | 4.23 | 3.60 | -0.14 | 0.09 | -0.31 | 1.814 | 1.066 | 109.16 | 19.8 |
| 10.2 | 1.85 | 1.71 | 1.80 | 0.12 | -0.02 | 0.00 | 4.10 | 4.41 | 3.92 | -0.26 | 0.16 | 0.02 | 1.775 | 1.167 | 120.67 | 21.6 |
| 10.3 | 1.60 | 1.61 | 1.76 | 0.21 | 0.09 | 0.05 | 4.21 | 4.29 | 3.77 | -0.18 | 0.11 | -0.01 | 1.742 | 1.173 | 122.49 | 21.7 |
| 10.4 | 1.46 | 1.23 | 1.61 | 0.07 | -0.20 | -0.11 | 3.84 | 4.00 | 3.81 | 0.00 | 0.16 | -0.11 | 1.669 | 1.163 | 122.57 | 21.3 |
| 10.5 | 1.51 | 0.99 | 1.25 | 0.07 | -0.07 | 0.07 | 3.94 | 3.95 | 3.69 | 0.04 | 0.06 | 0.05 | 1.629 | 1.185 | 126.07 | 21.7 |
| 10.6 | 1.18 | 1.18 | 1.42 | -0.02 | -0.24 | -0.07 | 3.93 | 3.70 | 3.49 | 0.00 | -0.02 | 0.00 | 1.609 | 1.152 | 123.74 | 20.9 |
| 10.7 | 1.21 | 1.28 | 1.39 | -0.11 | -0.01 | -0.17 | 3.92 | 3.51 | 3.48 | -0.09 | -0.12 | -0.08 | 1.605 | 1.132 | 122.77 | 20.4 |
| 10.8 | 1.09 | 1.34 | 1.35 | 0.02 | 0.05 | 0.00 | 3.53 | 3.64 | 3.48 | -0.16 | -0.03 | -0.23 | 1.585 | 1.119 | 122.50 | 20.1 |
| 10.9 | 1.43 | 1.18 | 1.45 | 0.07 | 0.04 | 0.01 | 3.51 | 3.49 | 3.56 | -0.01 | 0.07 | -0.10 | 1.601 | 1.099 | 121.41 | 19.7 |
| 11.0 | 1.08 | 1.10 | 1.14 | -0.03 | -0.15 | 0.16 | 3.78 | 3.69 | 3.69 | 0.03 | 0.04 | -0.18 | 1.579 | 1.178 | 131.33 | 21.4 |
| 11.1 | 0.97 | 1.08 | 1.00 | -0.02 | -0.04 | 0.15 | 3.62 | 3.65 | 3.40 | -0.15 | -0.12 | -0.10 | 1.536 | 1.159 | 130.35 | 21.0 |
| 11.2 | 0.73 | 0.66 | 1.07 | 0.21 | -0.02 | 0.13 | 3.73 | 3.73 | 3.34 | -0.07 | -0.08 | 0.04 | 1.502 | 1.199 | 136.09 | 22.0 |
| 11.3 | 0.69 | 0.84 | 1.03 | 0.05 | -0.02 | 0.02 | 3.78 | 3.64 | 3.63 | 0.03 | -0.02 | -0.11 | 1.523 | 1.210 | 138.57 | 22.2 |
| 11.4 | 0.65 | 0.59 | 1.01 | -0.01 | 0.05 | 0.15 | 3.27 | 3.38 | 3.18 | 0.02 | -0.10 | -0.03 | 1.434 | 1.143 | 132.03 | 20.7 |
| 11.5 | 0.62 | 0.69 | 1.22 | 0.00 | -0.01 | 0.03 | 3.44 | 3.28 | 3.50 | 0.04 | -0.07 | -0.03 | 1.475 | 1.154 | 134.53 | 21.0 |
| 11.6 | 0.76 | 0.78 | 0.94 | -0.03 | 0.04 | 0.13 | 3.21 | 3.16 | 3.50 | 0.01 | -0.02 | 0.00 | 1.453 | 1.133 | 133.27 | 20.4 |
| 11.7 | 0.61 | 0.89 | 0.81 | 0.01 | 0.04 | 0.00 | 3.48 | 3.35 | 3.45 | -0.08 | -0.12 | 0.09 | 1.463 | 1.171 | 138.84 | 21.3 |
| 11.8 | 0.53 | 0.68 | 0.71 | 0.05 | 0.11 | 0.03 | 3.10 | 3.16 | 3.20 | -0.10 | 0.02 | -0.02 | 1.389 | 1.135 | 135.78 | 20.6 |
| 11.9 | 0.69 | 0.87 | 0.79 | 0.15 | 0.13 | 0.01 | 3.23 | 3.18 | 3.36 | -0.02 | 0.02 | -0.05 | 1.437 | 1.133 | 136.62 | 20.5 |
| 12.0 | 0.64 | 0.77 | 0.85 | 0.10 | -0.02 | 0.14 | 3.07 | 3.26 | 3.20 | 0.08 | 0.06 | -0.04 | 1.418 | 1.121 | 136.33 | 20.2 |
| 12.1 | 0.59 | 0.73 | 0.78 | -0.01 | -0.07 | 0.04 | 3.28 | 3.34 | 3.40 | 0.11 | 0.02 | 0.04 | 1.434 | 1.164 | 142.79 | 21.2 |
| 12.2 | 0.65 | 0.74 | 0.51 | -0.07 | -0.04 | 0.02 | 3.04 | 3.34 | 3.26 | -0.01 | -0.04 | 0.02 | 1.397 | 1.149 | 142.07 | 20.9 |
| 12.3 | 0.70 | 0.43 | 0.62 | 0.05 | 0.06 | 0.02 | 3.28 | 3.32 | 3.07 | -0.11 | 0.03 | -0.04 | 1.390 | 1.160 | 144.61 | 21.2 |
| 12.4 | 0.57 | 0.46 | 0.61 | 0.05 | -0.04 | 0.09 | 3.18 | 3.16 | 3.11 | 0.00 | 0.00 | 0.05 | 1.368 | 1.151 | 144.65 | 21.1 |
| 12.5 | 0.51 | 0.56 | 0.79 | 0.03 | 0.12 | 0.02 | 3.24 | 3.18 | 3.28 | 0.03 | 0.02 | 0.01 | 1.398 | 1.155 | 146.36 | 21.1 |
| 12.6 | 0.42 | 0.44 | 0.51 | 0.07 | 0.05 | 0.07 | 3.25 | 3.39 | 3.47 | 0.03 | 0.09 | 0.03 | 1.389 | 1.213 | 154.94 | 22.6 |
| 13.0 | -0.08 | 0.08 | 0.12 | -0.09 | 0.03 | 0.00 | 3.12 | 3.08 | 3.13 | -0.04 | 0.05 | -0.04 | 1.256 | 1.240 | 163.35 | 24.2 |
| 13.5 | -0.18 | -0.10 | -0.12 | -0.12 | -0.08 | 0.02 | 2.97 | 2.81 | 3.03 | -0.10 | -0.06 | -0.02 | 1.184 | 1.240 | 169.60 | 24.9 |
| 14.0 | -0.23 | -0.32 | -0.27 | 0.18 | -0.02 | 0.09 | 2.66 | 2.69 | 2.70 | -0.02 | -0.01 | 0.02 | 1.101 | 1.219 | 173.02 | 25.4 |
| 14.5 | -0.64 | -0.64 | -0.65 | 0.05 | 0.02 | 0.07 | 2.47 | 2.56 | 2.62 | 0.03 | 0.04 | 0.02 | 0.996 | 1.279 | 187.96 | 29.1 |
| 15.0 | -0.62 | -0.81 | -0.66 | -0.09 | 0.06 | 0.00 | 2.13 | 2.09 | 2.04 | 0.05 | -0.05 | 0.04 | 0.868 | 1.204 | 182.97 | 29.7 |
| 15.5 | -0.76 | -0.71 | -0.76 | -0.05 | 0.00 | -0.01 | 1.66 | 1.66 | 1.76 | 0.01 | -0.03 | -0.01 | 0.745 | 1.138 | 178.77 | 31.4 |
| 16.0 | -0.64 | -0.69 | -0.68 | 0.01 | -0.01 | 0.03 | 1.45 | 1.50 | 1.50 | 0.00 | -0.02 | 0.04 | 0.691 | 1.071 | 173.68 | 31.0 |
| 16.5 | -0.56 | -0.53 | -0.43 | 0.07 | 0.00 | -0.01 | 1.26 | 1.17 | 1.18 | 0.00 | 0.02 | 0.01 | 0.633 | 0.952 | 159.19 | 29.1 |
| 17.0 | -0.33 | -0.34 | -0.36 | -0.01 | 0.04 | 0.04 | 1.20 | 1.30 | 1.30 | 0.05 | -0.03 | 0.01 | 0.696 | 0.911 | 156.98 | 24.9 |
| 17.5 | -0.51 | -0.59 | -0.54 | -0.05 | 0.03 | 0.01 | 1.18 | 1.01 | 0.94 | -0.10 | 0.01 | -0.02 | 0.562 | 0.929 | 164.81 | 32.3 |
| 18.0 | -0.52 | -0.44 | -0.45 | 0.02 | 0.01 | 0.00 | 0.82 | 0.81 | 0.84 | -0.02 | 0.01 | 0.03 | 0.487 | 0.842 | 153.52 | 33.3 |
| 18.5 | -0.30 | -0.25 | -0.29 | 0.03 | -0.02 | 0.01 | 0.71 | 0.69 | 0.69 | -0.01 | 0.02 | 0.00 | 0.486 | 0.717 | 134.38 | 28.6 |
| 19.0 | -0.15 | -0.13 | -0.12 | 0.02 | 0.00 | 0.00 | 0.62 | 0.62 | 0.65 | 0.03 | -0.01 | 0.00 | 0.505 | 0.624 | 120.18 | 24.0 |
| 19.5 | -0.09 | -0.08 | -0.04 | 0.02 | -0.01 | 0.03 | 0.63 | 0.67 | 0.70 | 0.04 | -0.03 | 0.01 | 0.546 | 0.608 | 120.08 | 21.0 |
| 20.0 | -0.09 | -0.07 | -0.09 | -0.01 | -0.01 | 0.00 | 0.62 | 0.71 | 0.61 | 0.05 | -0.01 | 0.01 | 0.535 | 0.606 | 122.84 | 21.5 |
| 20.5 | -0.03 | -0.07 | -0.05 | -0.01 | -0.01 | 0.00 | 0.56 | 0.58 | 0.57 | 0.01 | 0.01 | -0.02 | 0.510 | 0.558 | 115.95 | 21.3 |
| 21.0 | -0.01 | 0.00 | 0.01 | 0.00 | 0.01 | 0.01 | 0.50 | 0.50 | 0.54 | 0.00 | -0.01 | 0.02 | 0.508 | 0.505 | 107.50 | 19.7 |
| 21.5 | 0.03 | 0.05 | 0.04 | 0.00 | 0.00 | 0.00 | 0.45 | 0.46 | 0.47 | 0.01 | 0.00 | 0.02 | 0.499 | 0.460 | 100.23 | 18.8 |
| 22.0 | 0.05 | 0.05 | 0.05 | 0.00 | 0.01 | 0.01 | 0.43 | 0.43 | 0.44 | 0.01 | 0.01 | 0.02 | 0.493 | 0.438 | 97.67 | 18.6 |
| 22.5 | 0.08 | 0.08 | 0.07 | 0.00 | -0.01 | -0.01 | 0.37 | 0.36 | 0.37 | 0.00 | 0.00 | 0.01 | 0.477 | 0.386 | 87.95 | 18.1 |
| 23.0 | 0.11 | 0.13 | 0.11 | 0.01 | -0.01 | -0.01 | 0.33 | 0.32 | 0.33 | 0.00 | 0.01 | 0.00 | 0.481 | 0.339 | 79.00 | 16.6 |
| 23.5 | 0.16 | 0.16 | 0.15 | 0.00 | 0.00 | 0.00 | 0.28 | 0.27 | 0.30 | 0.01 | 0.00 | 0.00 | 0.489 | 0.289 | 68.85 | 15.0 |
| 24.0 | 0.18 | 0.18 | 0.18 | 0.00 | 0.00 | -0.01 | 0.25 | 0.25 | 0.26 | 0.01 | 0.00 | 0.00 | 0.496 | 0.255 | 62.11 | 13.8 |
| 24.5 | 0.22 | 0.23 | 0.22 | 0.00 | 0.00 | 0.00 | 0.22 | 0.22 | 0.22 | 0.00 | 0.00 | -0.01 | 0.518 | 0.210 | 52.25 | 11.8 |
| 25.0 | 0.25 | 0.26 | 0.25 | 0.00 | 0.00 | 0.00 | 0.20 | 0.20 | 0.20 | 0.00 | -0.01 | 0.00 | 0.539 | 0.186 | 47.05 | 10.3 |

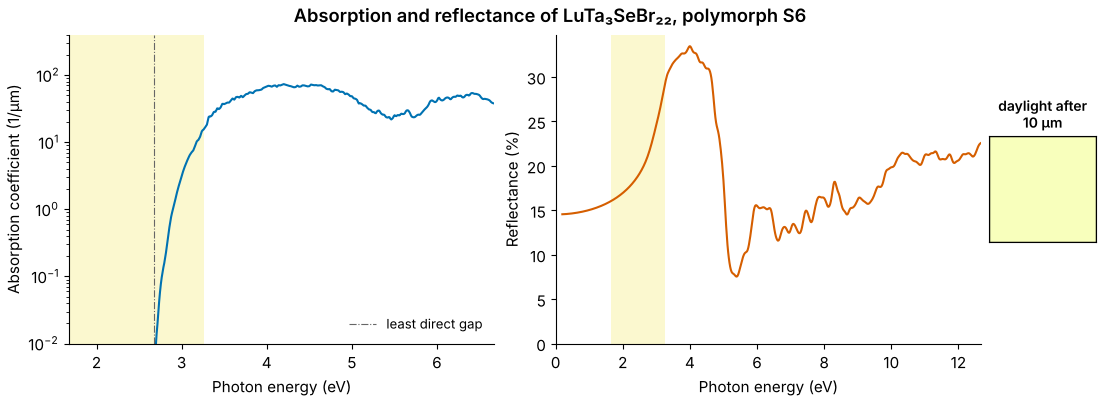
The absorption coefficient of the mean permittivity (left), and the reflectance face on as a mean over polarisations, smoothed by 0.05 eV (middle), moved up by 0.68 eV to HSE06's gap. Yellow marks the visible range. The square is the colour of daylight after 10 µm of the crystal, with no loss to reflection.

Daylight that has passed 10 µm of the crystal has the CIELAB coordinates L* 100, a* -16, b* 34, which is yellow-green. With no shift it has L* 51, a* 80, b* 87, which is red. Daylight and the eye are the CIE's standards, D65 and the observer of 1931.

These are the most prominent peaks of the mean ε₂ between bands below 13 eV, after smoothing by 0.1 eV. The shares are those of the transitions within 0.25 eV of each, by the shells on which they start and end.

| Energy (eV) | ε₂ | Largest shares |
| --- | --- | --- |
| 3.94 | 8.13 | Br p → Ta d 52%, Br p → Br p 28% and Br p → Se p 12% |
| 6.28 | 2.78 | Br p → Ta d 42%, Br p → Lu d 23% and Br p → Br p 19% |
| 8.34 | 3.35 | Br p → Ta d 26%, Br p → Lu d 22% and Br p → Br p 17% |
| 10.26 | 3.99 | Br p → Br d 30%, Br p → Br p 23% and Br p → Br s 12% |

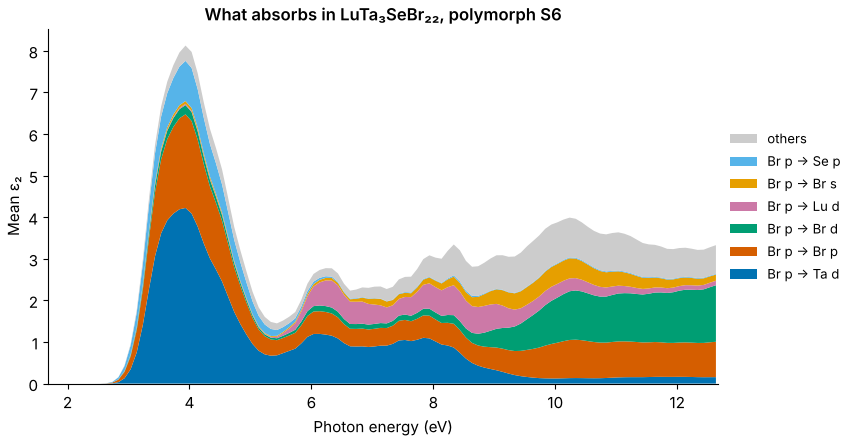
The mean ε₂, moved up by 0.68 eV to HSE06's gap, smoothed by 0.1 eV and split by the shells on which its transitions start and end. The shares are those at the coarser mesh's points, by the states' weights in the atoms' spheres.

#### Energy loss and films

A fast electron loses energy in proportion to −Im(1/ε), which peaks at a plasmon, where ε₁ passes through zero. A peak at which ε₁ stays far from zero comes from transitions between bands, and the main plasmon can lie above the range shown. Local fields, which are left out, move such peaks, and transitions above 30 eV count here only by their static part. The curve is highest near the end of its range, and isn't reliable there, since local fields can damp such a rise strongly and the calculated bands are running out.

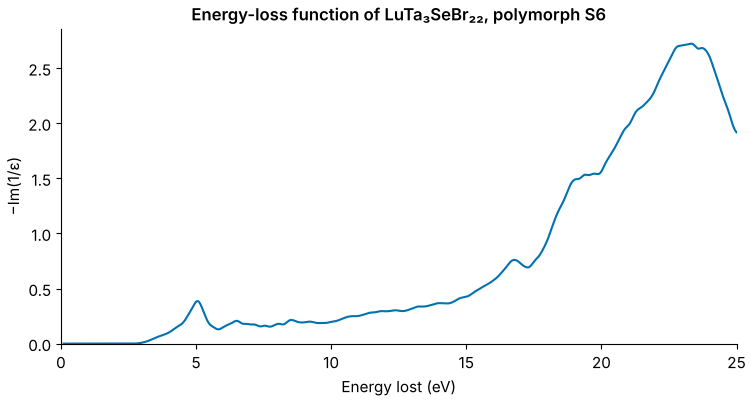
The loss function of the mean permittivity, as fast electrons would see it at small angles, moved up by 0.68 eV to HSE06's gap, smoothed by 0.1 eV.

| Peak (eV) | −Im(1/ε) | ε₁ there | ε₂ there |
| --- | --- | --- | --- |
| 23.32 | 2.72 | 0.14 | 0.30 |

A free-standing film of thickness d passes the share |(1 − r²) e^(iδ) / (1 − r² e^(2iδ))|² of the light, with r = (√ε − 1)/(√ε + 1) and δ = 2π √ε d/λ. The table gives it in %, for the mean permittivity.

| Wavelength (nm) | 50 nm | 200 nm | 1000 nm |
| --- | --- | --- | --- |
| 193 | 6.1 | 0.0 | 0.0 |
| 248 | 9.8 | 0.0 | 0.0 |
| 355 | 9.0 | 0.0 | 0.0 |
| 405 | 42.8 | 23.7 | 0.3 |
| 486 | 45.6 | 84.7 | 49.7 |
| 589 | 51.6 | 55.2 | 67.9 |
| 656 | 55.8 | 51.7 | 67.4 |
| 1064 | 75.2 | 86.3 | 65.7 |
| 1550 | 86.2 | 56.6 | 93.9 |
| 2500 | 94.1 | 60.4 | 77.2 |

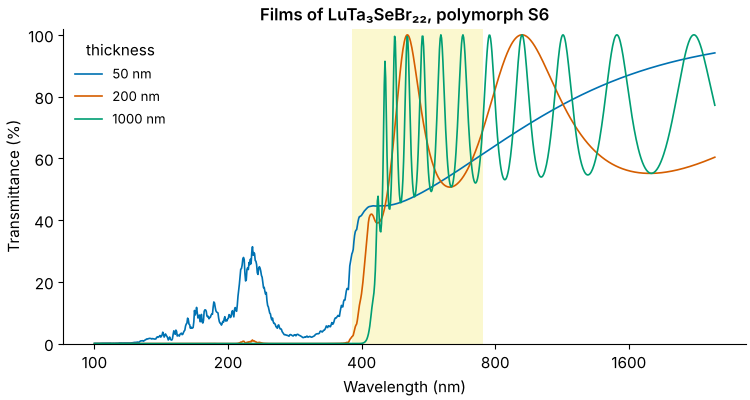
The transmittance of free-standing films of fine grains, with their interference fringes, moved up by 0.68 eV to HSE06's gap. Yellow marks the visible range.

#### Refractive index

Under the gap the principal indices are the roots of the tensor's eigenvalues, and the birefringence is the greatest less the least. The lattice's part, which lowers the index in the infrared, is left out.

| Wavelength (nm) | Least | Middle | Greatest | Mean | Birefringence |
| --- | --- | --- | --- | --- | --- |
| 486 | 2.461 | 2.512 | 2.767 | 2.580 | 0.306 |
| 589 | 2.337 | 2.380 | 2.557 | 2.425 | 0.219 |
| 656 | 2.298 | 2.338 | 2.495 | 2.377 | 0.197 |
| 1064 | 2.217 | 2.251 | 2.372 | 2.280 | 0.156 |
| 1550 | 2.194 | 2.227 | 2.340 | 2.254 | 0.146 |
| 2500 | 2.183 | 2.215 | 2.324 | 2.240 | 0.141 |
| 5000 | 2.178 | 2.209 | 2.316 | 2.234 | 0.138 |

The Abbe number is (n₅₈₉ − 1)/(n₄₈₆ − n₆₅₆) = 1.4245/0.20285 = 7. Infrared phonons and excitons, which are missing, would both lower it.

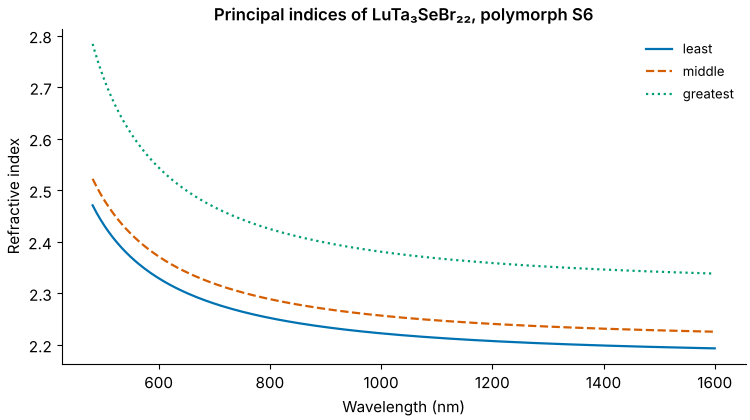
The three principal refractive indices where the crystal doesn't absorb by direct transitions, moved up by 0.68 eV to HSE06's gap. The lattice's part is left out.

Up to 2.01 eV the mean permittivity fits Sellmeier's form n² = 2.7695 + 2.2173 λ²/(λ² − 0.09998), with λ in µm, and misses by 2.7e-04 as a root mean square. From it come the group index, n − λ dn/dλ, and the dispersion of the group velocity, λ³/(2πc²) d²n/dλ². The lattice's part, which turns the dispersion negative in the infrared, is left out.

| Wavelength (nm) | Index | Group index | Dispersion (fs²/mm) |
| --- | --- | --- | --- |
| 656 | 2.379 | 2.746 | 1732 |
| 1064 | 2.281 | 2.384 | 651 |
| 1550 | 2.255 | 2.299 | 386 |
| 2500 | 2.241 | 2.258 | 221 |

#### Excitons

The band structure's run gave the edges' curvatures along x, y and z, as inverse masses in units of the free electron's: -0.262, 0.472, 0.094 for holes and 0.808, 0.829, 0.010 for electrons. Their means are 0.101 and 0.549, so the reduced mass is μ = 1/(0.101 + 0.549) = 1.538. With the electronic permittivity ε = 4.99, the hydrogen model binds an exciton by 13.606 eV × μ/ε² = 841 meV, at a radius of 0.529 Å × ε/μ = 1.7 Å. That radius is under 8 Å, the least at which the model is trusted here, so the number only says that the exciton is tightly bound.

#### As a solar absorber

A film of thickness d with a mirror behind it absorbs the share 1 − exp(−2αd) of each energy in the standard spectrum AM1.5G (ASTM G173, 1000 W/m²), which gives its short-circuit current J. Its dark current is taken as the emission of a perfect absorber with its gap of 2.6760 eV, without spin–orbit coupling, at 300 K: J₀ = 2πq (kT)³ (x² + 2x + 2) exp(−x)/(h³c²) = 3.32e-39 mA/cm², with q the electron's charge and x the gap over kT. So a weak edge lowers the current, and isn't allowed to raise the open-circuit voltage, V = kT ln(J/J₀ + 1)/q. The efficiency is the greatest power on the diode's curve, J × V × the fill factor, over the sunlight's. All the sunlight above the gap would give 4.2 mA/cm² and 9.3%, which is Shockley and Queisser's limit. Defects, reflection and transport are left out.

| Thickness (nm) | J (mA/cm²) | Share of the light above the gap (%) | V (V) | Fill factor | Efficiency (%) |
| --- | --- | --- | --- | --- | --- |
| 50 | 1.47 | 35 | 2.300 | 0.939 | 3.2 |
| 100 | 1.84 | 44 | 2.306 | 0.939 | 4.0 |
| 200 | 2.21 | 52 | 2.311 | 0.939 | 4.8 |
| 500 | 2.64 | 62 | 2.316 | 0.939 | 5.7 |
| 1000 | 2.91 | 69 | 2.318 | 0.939 | 6.3 |
| 2000 | 3.17 | 75 | 2.320 | 0.939 | 6.9 |
| 5000 | 3.49 | 82 | 2.323 | 0.939 | 7.6 |

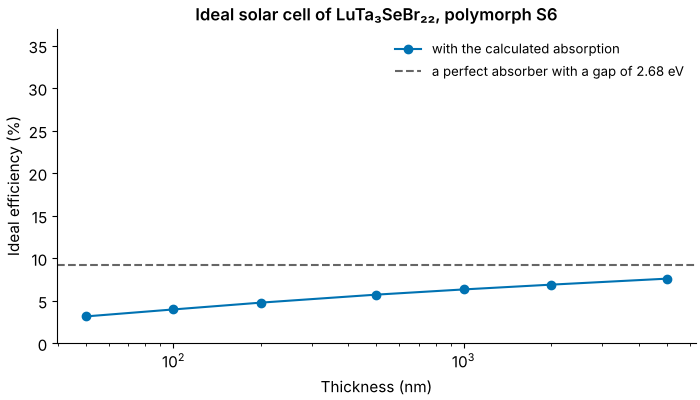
An ideal solar cell's efficiency against the film's thickness, with two passes of the light and a perfect absorber's dark current.

#### Error bars

Each value was found again from the coarser mesh's spectrum, and with the gap raised by its own error bar. Its error bar is the root of the sum of the two changes' squares. That covers the sampling of the Brillouin zone alone. The last column has each value with r²SCAN+rVV10's own gap, and so shows how much it hangs on the functional. Neither covers excitons, local fields or the lattice's motion.

|  | Finer mesh | Coarser mesh | Gap raised by its error bar | ± | With no shift |
| --- | --- | --- | --- | --- | --- |
| Mean electronic permittivity after the shift | 4.986 | 5.062 | 4.986 | 0.076 | 5.538 |
| Least principal permittivity | 4.735 | 4.793 | 4.734 | 0.058 | 5.218 |
| Greatest principal permittivity | 5.353 | 5.437 | 5.352 | 0.084 | 6.010 |
| Mean index at 589 nm | 2.4245 | 2.4441 | 2.4242 | 0.0196 | – |
| Birefringence at 589 nm without local fields | 0.2195 | 0.2251 | 0.2193 | 0.0056 | – |
| Abbe number | 7.0 | 7.1 | 7.0 | 0.0 | – |
| Energy at which absorption first reaches 1 per µm (eV) | 2.898 | 2.913 | 2.899 | 0.015 | 2.238 |
| Absorption 0.5 eV above the least direct gap (1/µm) | 10.12 | 8.42 | 10.13 | 1.71 | 7.86 |
| Absorption 1 eV above the least direct gap (1/µm) | 46.47 | 46.15 | 46.48 | 0.33 | 37.43 |
| Ideal solar efficiency of a 500 nm film (%) | 5.73 | 5.37 | 5.72 | 0.36 | 16.31 |
| Ideal solar efficiency of a 2 µm film (%) | 6.91 | 6.32 | 6.89 | 0.58 | 18.66 |
| Solar limit of a perfect absorber with the same gap (%) | 9.26 | 9.26 | 9.24 | 0.02 | 23.03 |
| Reflectance at 589 nm (%) | 17.29 | 17.57 | 17.29 | 0.28 | 22.14 |

The error bar of HSE06's gaps is the 0.0010 eV between its two meshes, and covers the mesh alone.

#### Limits

The shift rests on HSE06. Another hybrid can give another gap, which the error bars don't cover.

The exciton's radius is too small for the hydrogen model, so its binding is only a rough size.

Local fields differ between the axes, so they can change the birefringence by far more than its error bar here. A self-consistent response to a field includes them, and this spectrum doesn't.

```

mean index at 589 nm: 2.428, not 2.425 (0.1% more)
local fields are still left out, and the other values, tables and pictures keep the first bands
wall time: 923 s on 16 CPU cores (AMD EPYC)
```

Further known sources of error: the limited number of empty bands.

## Carrier masses of LuTa3SeBr22 (S6)

The bands are VASP's, in r²SCAN, with a Hubbard U where the polymorph has one.

The values are those of state S6, which stands for the polymorph.

### The bands

The cell, in Å, is the one relaxed in r²SCAN+rVV10, with 27 atoms. Tensors below are in its Cartesian frame, directions in square brackets are the nearest short multiples of its vectors, within 8°, and k-points are fractions of its reciprocal vectors.

```
    6.5791     0.0025     0.0026
    1.2072     6.5063     0.0050
    2.2188    -0.0876    19.9375
```

The density was found in r²SCAN without spin–orbit coupling, in VASP, with plane waves to 500 eV on a 4×4×2 mesh. rVV10, which serves the forces, is left out.

VASP printed these iterations, with the energy, its change and the residuals:

```
       N       E                     dE             d eps       ncg     rms          rms(c)
DAV:   1    -0.525750966424E+03   -0.52575E+03   -0.57178E+00  7024   0.123E+01    0.599E+01
DAV:   2    -0.525629057478E+03    0.12191E+00   -0.46007E-01  7848   0.449E+00    0.361E+01
DAV:   3    -0.525686019685E+03   -0.56962E-01   -0.25495E-01  7648   0.221E+00    0.464E+00
DAV:   4    -0.525630836945E+03    0.55183E-01   -0.81174E-02  6128   0.106E+00    0.696E-01
DAV:   5    -0.525631145828E+03   -0.30888E-03   -0.25563E-02  8024   0.633E-01    0.465E-01
DAV:   6    -0.525631489189E+03   -0.34336E-03   -0.57896E-03  6448   0.190E-01    0.218E-01
DAV:   7    -0.525631536471E+03   -0.47282E-04   -0.45263E-04  7808   0.692E-02    0.140E-01
DAV:   8    -0.525631529277E+03    0.71941E-05   -0.49171E-05  3616   0.442E-02    0.516E-02
DAV:   9    -0.525631534947E+03   -0.56700E-05   -0.36308E-05  3272   0.185E-02    0.767E-03
DAV:  10    -0.525631535422E+03   -0.47473E-06   -0.96931E-06  3112   0.167E-02
   1 F= -.52563154E+03 E0= -.52563154E+03  d E =-.148228E-25
```

Transport needs the bands' slopes within a few kT of each edge, which a uniform mesh smooths over where a valley is narrow. So the levels were found on a 6×6×2 mesh, and its spacing was then halved, up to three times, wherever a band bends sharply near an edge. That gave 75 distinct k-points, 40 of them on the uniform mesh. 25 valence and 12 conduction bands come within 1.2 eV of the edges, and BoltzTraP2 fitted each by a Fourier series that reaches 74 Å in real space. The density, the levels and the fit took 2256 s on 16 CPUs (AMD EPYC).

These are the levels in eV that VASP returned at those k-points, beginning with the nearest to either edge. V1 is the highest valence level and C1 the lowest conduction level.

| k | V3 | V2 | V1 | C1 | C2 | C3 |
| --- | --- | --- | --- | --- | --- | --- |
| (0, 0.5, 0) | −0.2865 | −0.2060 | −0.1555 | 1.8440 | 2.1752 | 2.2492 |
| (0, 0.5, 0.25) | −0.2989 | −0.2076 | −0.1575 | 1.8441 | 2.1743 | 2.2492 |
| (0, 0.5, 0.5) | −0.3237 | −0.2098 | −0.1595 | 1.8442 | 2.1734 | 2.2492 |
| (0.167, −0.417, 0.25) | −0.2728 | −0.2027 | −0.1494 | 1.8957 | 2.1800 | 2.2849 |
| (0.167, −0.417, 0.5) | −0.2847 | −0.2053 | −0.1497 | 1.8958 | 2.1769 | 2.2884 |
| (0.083, −0.417, 0.25) | −0.2858 | −0.1995 | −0.1507 | 1.8562 | 2.1802 | 2.2704 |
| (0.083, −0.417, 0) | −0.2855 | −0.1940 | −0.1514 | 1.8562 | 2.1867 | 2.2597 |
| (0.083, −0.417, 0.5) | −0.2945 | −0.2021 | −0.1515 | 1.8564 | 2.1802 | 2.2676 |
| (0.083, −0.417, −0.25) | −0.2933 | −0.1961 | −0.1522 | 1.8563 | 2.1867 | 2.2574 |
| (0.167, −0.417, 0) | −0.2733 | −0.1964 | −0.1526 | 1.8957 | 2.1879 | 2.2694 |
| (0.167, −0.417, −0.25) | −0.2833 | −0.1985 | −0.1529 | 1.8958 | 2.1841 | 2.2735 |
| (0.083, 0.5, 0) | −0.2963 | −0.2025 | −0.1534 | 1.8681 | 2.1753 | 2.2558 |
| (0.083, 0.5, −0.25) | −0.3118 | −0.2045 | −0.1543 | 1.8682 | 2.1754 | 2.2538 |
| (0.083, 0.5, 0.25) | −0.2969 | −0.2055 | −0.1548 | 1.8682 | 2.1719 | 2.2604 |
| (0.083, 0.5, 0.5) | −0.3153 | −0.2083 | −0.1555 | 1.8683 | 2.1720 | 2.2583 |
| (0.167, −0.333, 0.5) | −0.2542 | −0.2142 | −0.1567 | 1.8904 | 2.2012 | 2.3039 |
| (0.167, −0.333, 0.25) | −0.2476 | −0.2098 | −0.1584 | 1.8902 | 2.2049 | 2.2975 |
| (0.167, 0.5, 0.5) | −0.3009 | −0.2209 | −0.1619 | 1.9329 | 2.1684 | 2.2786 |
| (0.167, −0.333, −0.25) | −0.2587 | −0.2060 | −0.1621 | 1.8904 | 2.2075 | 2.2891 |
| (0.083, −0.333, 0.5) | −0.2709 | −0.2199 | −0.1628 | 1.8823 | 2.2048 | 2.2873 |
| (0.083, −0.333, −0.25) | −0.2767 | −0.2145 | −0.1634 | 1.8823 | 2.2125 | 2.2726 |
| (0.167, −0.333, 0) | −0.2514 | −0.2014 | −0.1645 | 1.8903 | 2.2121 | 2.2826 |
| (0.167, 0.5, 0) | −0.2934 | −0.2105 | −0.1651 | 1.9329 | 2.1761 | 2.2672 |
| (0, 0.417, 0) | −0.2916 | −0.2123 | −0.1666 | 1.8638 | 2.1850 | 2.2577 |
| (0, 0.417, −0.25) | −0.3105 | −0.2163 | −0.1664 | 1.8639 | 2.1817 | 2.2619 |
| (0, 0.417, 0.25) | −0.2940 | −0.2146 | −0.1680 | 1.8639 | 2.1870 | 2.2527 |
| (0, 0.417, 0.5) | −0.3107 | −0.2193 | −0.1677 | 1.8640 | 2.1834 | 2.2569 |
| (0.083, −0.333, 0.25) | −0.2673 | −0.2120 | −0.1670 | 1.8821 | 2.2049 | 2.2898 |
| (0.5, 0, 0) | −0.2919 | −0.2712 | −0.1678 | 2.0332 | 2.2682 | 2.2981 |
| (0.083, −0.333, 0) | −0.2730 | −0.2058 | −0.1684 | 1.8821 | 2.2125 | 2.2747 |
| (0.25, −0.333, 0.5) | −0.2604 | −0.2264 | −0.1743 | 1.9398 | 2.2032 | 2.3144 |
| (0.25, −0.333, 0.25) | −0.2552 | −0.2224 | −0.1746 | 1.9398 | 2.2094 | 2.3014 |
| (0.167, −0.25, 0.5) | −0.2509 | −0.2331 | −0.1766 | 1.9185 | 2.2317 | 2.3153 |
| (0.167, −0.25, −0.25) | −0.2544 | −0.2341 | −0.1797 | 1.9186 | 2.2356 | 2.3040 |
| (0.5, 0.167, 0) | −0.2939 | −0.2471 | −0.1815 | 2.0636 | 2.2719 | 2.2979 |
| (0.5, 0, 0.5) | −0.2797 | −0.2537 | −0.1823 | 2.0327 | 2.2516 | 2.3282 |
| (0.25, −0.333, −0.25) | −0.2576 | −0.2177 | −0.1830 | 1.9398 | 2.2073 | 2.3062 |
| (0.25, −0.333, 0) | −0.2529 | −0.2145 | −0.1834 | 1.9398 | 2.2144 | 2.2928 |
| (0.167, −0.25, 0.25) | −0.2411 | −0.2267 | −0.1844 | 1.9183 | 2.2341 | 2.3081 |
| (0.5, 0.167, 0.5) | −0.2784 | −0.2376 | −0.1875 | 2.0633 | 2.2618 | 2.3065 |
| (0, 0.333, 0.5) | −0.2995 | −0.2479 | −0.1892 | 1.9163 | 2.2099 | 2.2762 |
| (0.25, −0.25, 0.5) | −0.2557 | −0.2373 | −0.1894 | 1.9377 | 2.2314 | 2.3160 |
| (0.167, −0.25, 0) | −0.2477 | −0.2220 | −0.1895 | 1.9184 | 2.2384 | 2.2976 |
| (0.333, −0.167, 0) | −0.3083 | −0.2598 | −0.1922 | 1.9850 | 2.2546 | 2.3165 |
| (0, 0.333, 0) | −0.3026 | −0.2343 | −0.1929 | 1.9161 | 2.2114 | 2.2754 |
| (0.25, −0.25, −0.25) | −0.2559 | −0.2381 | −0.1950 | 1.9376 | 2.2336 | 2.3134 |
| (0.25, −0.25, 0.25) | −0.2580 | −0.2213 | −0.1958 | 1.9376 | 2.2341 | 2.3099 |
| (0.333, −0.167, 0.5) | −0.2780 | −0.2476 | −0.1999 | 1.9850 | 2.2543 | 2.3130 |
| (0.333, −0.333, 0.5) | −0.2857 | −0.2294 | −0.2020 | 2.0117 | 2.2158 | 2.3119 |
| (0.167, −0.167, 0.5) | −0.2907 | −0.2350 | −0.2021 | 1.9703 | 2.2575 | 2.3214 |
| (0.25, −0.25, 0) | −0.2566 | −0.2215 | −0.2029 | 1.9376 | 2.2365 | 2.3069 |
| (0.333, −0.333, 0) | −0.2778 | −0.2280 | −0.2081 | 2.0118 | 2.2262 | 2.3018 |
| (0.167, −0.167, 0) | −0.2793 | −0.2395 | −0.2120 | 1.9704 | 2.2576 | 2.3111 |
| (0.333, 0, 0) | −0.3254 | −0.2591 | −0.2155 | 2.0407 | 2.2627 | 2.3288 |
| (0.333, 0, 0.5) | −0.2968 | −0.2621 | −0.2197 | 2.0406 | 2.2694 | 2.3088 |
| (0.167, 0.333, 0.5) | −0.3208 | −0.2839 | −0.2294 | 2.0460 | 2.2128 | 2.2915 |
| (0.333, 0.5, 0.5) | −0.3044 | −0.2598 | −0.2308 | 2.0905 | 2.1807 | 2.3031 |
| (0.5, 0.333, 0.5) | −0.3045 | −0.2821 | −0.2325 | 2.1269 | 2.2425 | 2.2995 |
| (0.167, 0.333, 0) | −0.3380 | −0.2608 | −0.2349 | 2.0458 | 2.2109 | 2.3002 |
| (0.333, 0.5, 0) | −0.2992 | −0.2572 | −0.2355 | 2.0916 | 2.1979 | 2.2626 |
| (0.5, 0.333, 0) | −0.2990 | −0.2790 | −0.2384 | 2.1269 | 2.2603 | 2.2784 |
| (0.167, 0, 0) | −0.2858 | −0.2654 | −0.2385 | 2.0786 | 2.2751 | 2.3197 |
| (0, 0, 0.5) | −0.2922 | −0.2811 | −0.2394 | 2.1077 | 2.2767 | 2.3344 |
| (0.333, 0.167, 0) | −0.2992 | −0.2708 | −0.2414 | 2.1109 | 2.2654 | 2.3309 |
| (0.333, 0.167, 0.5) | −0.3080 | −0.2877 | −0.2418 | 2.1111 | 2.2717 | 2.3164 |
| (0, 0, 0) | −0.3000 | −0.2757 | −0.2431 | 2.1080 | 2.2745 | 2.3163 |
| (0.167, 0, 0.5) | −0.2924 | −0.2552 | −0.2462 | 2.0787 | 2.2781 | 2.3243 |
| (0, 0.167, 0.5) | −0.3252 | −0.2816 | −0.2522 | 2.0475 | 2.2661 | 2.3150 |
| (0, 0.167, 0) | −0.3126 | −0.2844 | −0.2531 | 2.0477 | 2.2673 | 2.2969 |
| (0.167, 0.167, 0) | −0.3003 | −0.2932 | −0.2536 | 2.1099 | 2.2725 | 2.3112 |
| (0.333, 0.333, 0) | −0.3175 | −0.2976 | −0.2541 | 2.1349 | 2.2330 | 2.3034 |
| (0.5, 0.5, 0.5) | −0.3082 | −0.2986 | −0.2574 | 2.1523 | 2.2008 | 2.3006 |
| (0.5, 0.5, 0) | −0.3022 | −0.2787 | −0.2583 | 2.1503 | 2.2311 | 2.2442 |
| (0.167, 0.167, 0.5) | −0.3351 | −0.2870 | −0.2587 | 2.1103 | 2.2737 | 2.3185 |
| (0.333, 0.333, 0.5) | −0.3366 | −0.3002 | −0.2706 | 2.1351 | 2.2231 | 2.3212 |

BoltzTraP2 returned −0.1467 eV for the valence band's top and 1.8441 eV for the conduction band's bottom. Their difference is a gap of 1.991 eV, against 1.990 eV in the run that relaxed the cell, which had rVV10 and other settings. A semilocal gap is too narrow, and a hybrid functional widens it by mixing in exact exchange. In separate runs in our DFT code, the dielectric-dependent hybrid of r²SCAN made this state's gap 1.356 eV wider than r²SCAN did, so for transport the two sides were moved that much further apart. That matters only for carriers that heat excites across it, and leaves the masses as they are.

A series can swing between its points, so 24 further k-points beside the edges were calculated and kept out of the fit:

| k | V1 calculated | V1 fitted | C1 calculated | C1 fitted |
| --- | --- | --- | --- | --- |
| (0.005, 0.322, −0.022) | −0.1991 | −0.1993 | 1.9283 | 1.9283 |
| (−0.026, 0.325, 0.056) | −0.1860 | −0.1871 | 1.9078 | 1.9078 |
| (−0.016, 0.365, −0.141) | −0.1776 | −0.1768 | 1.8852 | 1.8852 |
| (−0.068, 0.392, 0.114) | −0.1578 | −0.1574 | 1.8597 | 1.8596 |
| (0.005, 0.488, −0.022) | −0.1558 | −0.1558 | 1.8448 | 1.8448 |
| (−0.026, 0.491, 0.056) | −0.1547 | −0.1548 | 1.8456 | 1.8456 |
| (−0.016, −0.468, −0.141) | −0.1593 | −0.1594 | 1.8503 | 1.8503 |
| (−0.068, −0.441, 0.114) | −0.1669 | −0.1679 | 1.8868 | 1.8869 |
| (0.005, 0.488, 0.478) | −0.1597 | −0.1598 | 1.8450 | 1.8450 |
| (−0.026, 0.491, −0.444) | −0.1583 | −0.1584 | 1.8458 | 1.8458 |
| (−0.016, −0.468, 0.359) | −0.1604 | −0.1605 | 1.8505 | 1.8505 |
| (−0.068, −0.441, −0.387) | −0.1686 | −0.1693 | 1.8869 | 1.8870 |
| (0.171, 0.488, 0.478) | −0.1665 | −0.1668 | 1.9447 | 1.9447 |
| (0.14, 0.491, −0.444) | −0.1598 | −0.1596 | 1.9141 | 1.9142 |
| (0.15, −0.468, 0.359) | −0.1524 | −0.1519 | 1.9018 | 1.9019 |
| (0.099, −0.441, −0.387) | −0.1497 | −0.1496 | 1.8614 | 1.8614 |
| (0.171, −0.345, −0.022) | −0.1626 | −0.1625 | 1.8910 | 1.8911 |
| (0.14, −0.342, 0.056) | −0.1600 | −0.1598 | 1.8807 | 1.8807 |
| (0.15, −0.302, −0.141) | −0.1694 | −0.1696 | 1.8947 | 1.8947 |
| (0.099, −0.274, 0.114) | −0.1857 | −0.1860 | 1.9137 | 1.9136 |
| (0.171, −0.345, 0.478) | −0.1550 | −0.1549 | 1.8911 | 1.8911 |
| (0.14, −0.342, −0.444) | −0.1547 | −0.1545 | 1.8809 | 1.8809 |
| (0.15, −0.302, 0.359) | −0.1642 | −0.1643 | 1.8946 | 1.8946 |
| (0.099, −0.274, −0.387) | −0.1724 | −0.1761 | 1.9140 | 1.9139 |

Over all the bands, weighted by how near each level is to its edge, the root mean square miss is 1.6 meV. The series overshoots the calculated edges by 3 meV at most.

### Valleys and band edges

A valley is a minimum of a band's distance from the gap. Minima with a barrier of under 15 meV between them count as one valley, which is placed at a point of symmetry if it holds one, and its depth is that of its lowest point. These lie within 0.3 eV of their edge. Copies are those that symmetry makes, less any that are joined in that way, and more copies or bands hold more carriers at the same energy.

| Carriers | k | Depth (eV) | Copies | Bands |
| --- | --- | --- | --- | --- |
| holes | (0, 0.5, 0) | 0.000 | 1 | 1 |
| holes | (0.5, 0, 0) | 0.021 | 1 | 1 |
| holes | (0, 0.5, 0) | 0.044 | 1 | 1 |
| holes | (−0.167, 0.283, −0.25) | 0.091 | 2 | 1 |
| holes | (0, 0, 0.5) | 0.160 | 1 | 1 |
| holes | (0, 0, 0) | 0.178 | 1 | 2 |
| holes | (0.5, 0.5, 0.5) | 0.210 | 1 | 1 |
| holes | (0, 0, 0) | 0.244 | 1 | 1 |
| holes | (0, 0, 0.5) | 0.279 | 1 | 1 |
| electrons | (0, 0.5, 0) | 0.000 | 1 | 1 |

The highest valence band is 0.12 eV wide among the calculated points, and the lowest conduction band 0.31 eV.

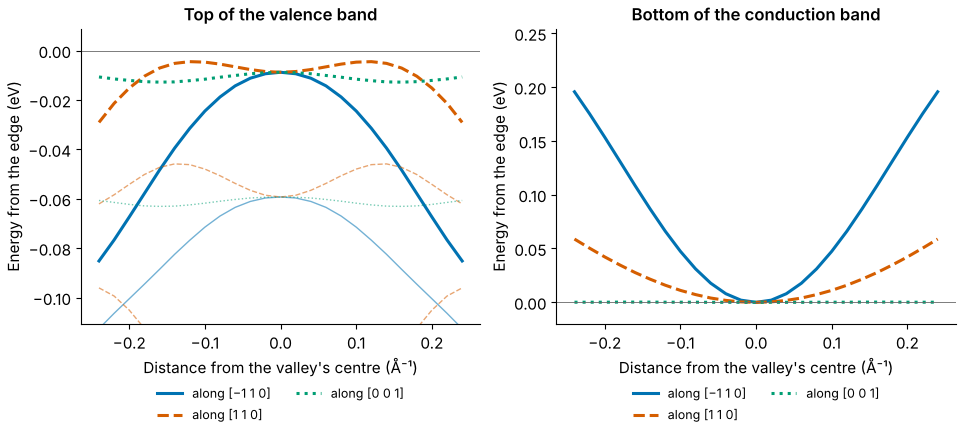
The interpolated bands of LuTa3SeBr22 (S6) near each edge, in r²SCAN, along the three principal axes of that side's conductivity. Thick lines are the band at the edge, and thin ones any of the next three that come into view. The two panels have their own scales.

The band at the holes' edge, in eV from that edge, through k = (0, 0.5, 0):

| Distance (Å⁻¹) | Along [−1 1 0] | Along [1 1 0] | Along [0 0 1] |
| --- | --- | --- | --- |
| −0.24 | −0.0852 | −0.0291 | −0.0107 |
| −0.22 | −0.0767 | −0.0214 | −0.0115 |
| −0.20 | −0.0674 | −0.0152 | −0.0121 |
| −0.18 | −0.0579 | −0.0104 | −0.0126 |
| −0.16 | −0.0484 | −0.0071 | −0.0128 |
| −0.14 | −0.0395 | −0.0052 | −0.0127 |
| −0.12 | −0.0315 | −0.0045 | −0.0122 |
| −0.10 | −0.0245 | −0.0047 | −0.0116 |
| −0.08 | −0.0188 | −0.0055 | −0.0108 |
| −0.06 | −0.0143 | −0.0066 | −0.0101 |
| −0.04 | −0.0112 | −0.0077 | −0.0094 |
| −0.02 | −0.0094 | −0.0085 | −0.0090 |
| 0.00 | −0.0088 | −0.0088 | −0.0088 |
| 0.02 | −0.0094 | −0.0085 | −0.0090 |
| 0.04 | −0.0112 | −0.0077 | −0.0094 |
| 0.06 | −0.0143 | −0.0066 | −0.0101 |
| 0.08 | −0.0188 | −0.0055 | −0.0108 |
| 0.10 | −0.0245 | −0.0047 | −0.0116 |
| 0.12 | −0.0315 | −0.0045 | −0.0122 |
| 0.14 | −0.0395 | −0.0052 | −0.0127 |
| 0.16 | −0.0484 | −0.0071 | −0.0128 |
| 0.18 | −0.0579 | −0.0104 | −0.0126 |
| 0.20 | −0.0674 | −0.0152 | −0.0121 |
| 0.22 | −0.0767 | −0.0214 | −0.0115 |
| 0.24 | −0.0852 | −0.0291 | −0.0107 |

Its rise is its mean move away from the gap at ±0.04 Å⁻¹, and a parabola has m/mₑ = 3.81 eV Å² × k² over that rise. These masses are the fitted series' at this one point, and the next section's average over all the warm carriers. A rise that is smaller than the fit's miss of 1.6 meV gives only a rough one.

| Along | Rise (meV) | Mass (mₑ) |
| --- | --- | --- |
| [−1 1 0] | 2.40 | 2.5 |
| [1 1 0] | −1.10 | bends towards the gap |
| [0 0 1] | 0.60 | 10 |

The band at the electrons' edge, in eV from that edge, through k = (0, 0.5, 0):

| Distance (Å⁻¹) | Along [−1 1 0] | Along [1 1 0] | Along [0 0 1] |
| --- | --- | --- | --- |
| −0.24 | 0.1956 | 0.0587 | 0.0000 |
| −0.22 | 0.1751 | 0.0502 | 0.0000 |
| −0.20 | 0.1534 | 0.0421 | 0.0000 |
| −0.18 | 0.1310 | 0.0346 | 0.0001 |
| −0.16 | 0.1085 | 0.0276 | 0.0001 |
| −0.14 | 0.0867 | 0.0214 | 0.0001 |
| −0.12 | 0.0660 | 0.0158 | 0.0000 |
| −0.10 | 0.0473 | 0.0110 | 0.0000 |
| −0.08 | 0.0310 | 0.0071 | 0.0000 |
| −0.06 | 0.0177 | 0.0039 | −0.0001 |
| −0.04 | 0.0079 | 0.0017 | −0.0001 |
| −0.02 | 0.0019 | 0.0003 | −0.0001 |
| 0.00 | −0.0001 | −0.0001 | −0.0001 |
| 0.02 | 0.0019 | 0.0003 | −0.0001 |
| 0.04 | 0.0079 | 0.0017 | −0.0001 |
| 0.06 | 0.0177 | 0.0039 | −0.0001 |
| 0.08 | 0.0310 | 0.0071 | 0.0000 |
| 0.10 | 0.0473 | 0.0110 | 0.0000 |
| 0.12 | 0.0660 | 0.0158 | 0.0000 |
| 0.14 | 0.0867 | 0.0214 | 0.0001 |
| 0.16 | 0.1085 | 0.0276 | 0.0001 |
| 0.18 | 0.1310 | 0.0346 | 0.0001 |
| 0.20 | 0.1534 | 0.0421 | 0.0000 |
| 0.22 | 0.1751 | 0.0502 | 0.0000 |
| 0.24 | 0.1956 | 0.0587 | 0.0000 |

Its rises and masses are found in the same way.

| Along | Rise (meV) | Mass (mₑ) |
| --- | --- | --- |
| [−1 1 0] | 8.00 | 0.76 |
| [1 1 0] | 1.80 | 3.4 |
| [0 0 1] | 0.00 | flat |

### Effective masses

The mass that counts for conduction averages over every valley and band that the carriers occupy. With one time τ between collisions, σ = ne²τ/m, so the calculated σ/τ and n give the tensor 1/m without any knowledge of τ.

For holes at 300 K, BoltzTraP2 returned these densities and conductivities, with σ/τ in 10¹⁶ S/(m s):

| Fermi level into the band (eV) | Holes per cm³ | xx | xy | xz | yy | yz | zz |
| --- | --- | --- | --- | --- | --- | --- | --- |
| −0.270 | 1.19×10¹⁶ | 0.0065 | −0.0033 | 0.0000 | 0.0078 | −0.0001 | 0.0005 |
| −0.250 | 2.58×10¹⁶ | 0.0140 | −0.0072 | 0.0001 | 0.0168 | −0.0001 | 0.0011 |
| −0.230 | 5.59×10¹⁶ | 0.0304 | −0.0156 | 0.0002 | 0.0364 | −0.0003 | 0.0023 |
| −0.210 | 1.21×10¹⁷ | 0.0660 | −0.0338 | 0.0003 | 0.0790 | −0.0006 | 0.0050 |
| −0.190 | 2.62×10¹⁷ | 0.1430 | −0.0732 | 0.0007 | 0.1712 | −0.0014 | 0.0109 |
| −0.170 | 5.69×10¹⁷ | 0.3098 | −0.1586 | 0.0016 | 0.3710 | −0.0030 | 0.0237 |
| −0.150 | 1.23×10¹⁸ | 0.6710 | −0.3436 | 0.0034 | 0.8034 | −0.0066 | 0.0513 |
| −0.130 | 2.67×10¹⁸ | 1.4518 | −0.7436 | 0.0073 | 1.7383 | −0.0143 | 0.1111 |
| −0.110 | 5.77×10¹⁸ | 3.1341 | −1.6069 | 0.0158 | 3.7533 | −0.0308 | 0.2399 |
| −0.090 | 1.24×10¹⁹ | 6.7347 | −3.4598 | 0.0337 | 8.0673 | −0.0660 | 0.5164 |
| −0.070 | 2.66×10¹⁹ | 14.3303 | −7.3933 | 0.0705 | 17.1760 | −0.1402 | 1.1024 |
| −0.050 | 5.63×10¹⁹ | 29.8884 | −15.5551 | 0.1423 | 35.8675 | −0.2910 | 2.3148 |

Between those rows, the 1.0×10¹⁷ holes per cm³ of a net doping of 10¹⁷ have this σ/τ, in the same unit:

```
    0.054489    -0.027889     0.000276
   -0.027889     0.065238    -0.000535
    0.000276    -0.000535     0.004166
```

Dividing by ne²/mₑ = 0.2818, also in that unit, gives 1/m in 1/mₑ:

```
    0.19337    -0.09897     0.00098
   -0.09897     0.23151    -0.00190
    0.00098    -0.00190     0.01478
```

Its principal masses are 3.2 along [−1 1 0], 9.0 along [1 1 0] and over 30 along [0 0 1]. The conductivity mass of grains side by side is their harmonic mean, 6.82 mₑ. The Fermi level lies 0.215 eV from the edge, inside the gap, where one parabolic band of free electrons would hold 6.15×10¹⁵ per cm³. The density-of-states mass is therefore (1.00×10¹⁷/6.15×10¹⁵)^(2/3) = 6.42 mₑ.

With four different tenths of the k-points left out of the fit, though never the two at the edges, the conductivity mass is 6.765, 6.874, 6.939 and 6.898. Its largest change, 0.12 mₑ, is taken as the error from the sampling.

For electrons at 300 K, BoltzTraP2 returned these densities and conductivities, with σ/τ in 10¹⁶ S/(m s):

| Fermi level into the band (eV) | Electrons per cm³ | xx | xy | xz | yy | yz | zz |
| --- | --- | --- | --- | --- | --- | --- | --- |
| −0.230 | 1.28×10¹⁶ | 0.0252 | −0.0161 | 0.0000 | 0.0248 | 0.0000 | 0.0000 |
| −0.210 | 2.78×10¹⁶ | 0.0546 | −0.0350 | 0.0000 | 0.0538 | 0.0000 | 0.0000 |
| −0.190 | 6.02×10¹⁶ | 0.1184 | −0.0758 | 0.0000 | 0.1167 | 0.0001 | 0.0000 |
| −0.170 | 1.31×10¹⁷ | 0.2565 | −0.1643 | 0.0000 | 0.2529 | 0.0001 | 0.0000 |
| −0.150 | 2.83×10¹⁷ | 0.5556 | −0.3558 | 0.0000 | 0.5477 | 0.0002 | 0.0000 |
| −0.130 | 6.12×10¹⁷ | 1.2021 | −0.7698 | −0.0001 | 1.1849 | 0.0005 | 0.0000 |
| −0.110 | 1.32×10¹⁸ | 2.5955 | −1.6621 | −0.0002 | 2.5583 | 0.0011 | 0.0000 |
| −0.090 | 2.84×10¹⁸ | 5.5788 | −3.5725 | −0.0003 | 5.4980 | 0.0024 | 0.0001 |
| −0.070 | 6.06×10¹⁸ | 11.8777 | −7.6065 | −0.0007 | 11.7024 | 0.0052 | 0.0002 |
| −0.050 | 1.27×10¹⁹ | 24.8052 | −15.8872 | −0.0014 | 24.4256 | 0.0108 | 0.0004 |
| −0.030 | 2.57×10¹⁹ | 49.9335 | −31.9897 | −0.0029 | 49.1160 | 0.0218 | 0.0008 |
| −0.010 | 4.92×10¹⁹ | 94.4327 | −60.5353 | −0.0055 | 92.7086 | 0.0411 | 0.0014 |
| +0.010 | 8.69×10¹⁹ | 163.3310 | −104.8510 | −0.0096 | 159.8840 | 0.0707 | 0.0022 |

Between those rows, the 1.0×10¹⁷ electrons per cm³ of a net doping of 10¹⁷ have this σ/τ, in the same unit:

```
    0.1965    -0.1259     0.0000
   -0.1259     0.1937     0.0001
    0.0000     0.0001     0.0000
```

Dividing by ne²/mₑ = 0.2818, also in that unit, gives 1/m in 1/mₑ:

```
    0.697    -0.447     0.000
   -0.447     0.688     0.000
    0.000     0.000     0.000
```

Its principal masses are 0.88 along [1 −1 0], 4.1 along [1 1 0] and over 30 along [0 0 1]. The conductivity mass of grains side by side is their harmonic mean, 2.17 mₑ. The Fermi level lies 0.177 eV from the edge, inside the gap, where one parabolic band of free electrons would hold 2.68×10¹⁶ per cm³. The density-of-states mass is therefore (1.00×10¹⁷/2.68×10¹⁶)^(2/3) = 2.41 mₑ.

With four different tenths of the k-points left out of the fit, though never the two at the edges, the conductivity mass is 2.171, 2.166, 2.168 and 2.167. Its largest change, 0.0044 mₑ, is taken as the error from the sampling. BoltzTraP2's four fits and sums, for both carriers, took 19 s on 4 CPUs (AMD EPYC).

Hotter carriers reach further from the edge, where a band is no longer a parabola and other valleys begin:

| Carriers | T (K) | Lightest | Middle | Heaviest | Conductivity mass | Density-of-states mass |
| --- | --- | --- | --- | --- | --- | --- |
| holes | 300 | 3.19 | 8.96 | over 30 | 6.82 | 6.42 |
| holes | 600 | 6.44 | 18.9 | over 30 | 13.7 | 6.94 |
| holes | 900 | 10.6 | 26.3 | over 30 | 21.2 | 7.07 |
| electrons | 300 | 0.878 | 4.07 | over 30 | 2.17 | 2.41 |
| electrons | 600 | 1.15 | 5.74 | over 30 | 2.87 | 2.11 |
| electrons | 900 | 1.64 | 8.61 | over 30 | 4.13 | 2.09 |

### The undoped crystal

A band holds carriers as N = 2(m kT/2πħ²)^(3/2) levels at its edge would, with m the density-of-states mass above. Heat then excites nᵢ = √(N_c N_v) exp(−E_g/2kT) of each kind. The gap is 1.991 + 1.356 = 3.347 eV, with the correction from the dielectric-dependent hybrid of r²SCAN, and is kept at its value for atoms at rest. Hybrids differ in how much exact exchange they mix in, and so in the gap. In the calculation of this polymorph's optics, HSE06 widens it by 2.676 − 1.991 = 0.685 eV. That would multiply nᵢ at 300 K by exp((1.356 − 0.685) eV/2kT), which is about 4.3×10⁵, and shows how uncertain nᵢ is.

| T (K) | N_c (per cm³) | N_v (per cm³) | E_g/2kT | nᵢ (per cm³) | Fermi level above the valence top (eV) |
| --- | --- | --- | --- | --- | --- |
| 300 | 9.37×10¹⁹ | 4.08×10²⁰ | 64.73 | 1.51×10⁻⁸ | 1.692 |
| 600 | 2.17×10²⁰ | 1.30×10²¹ | 32.37 | 4.67×10⁶ | 1.720 |
| 900 | 3.93×10²⁰ | 2.45×10²¹ | 21.58 | 4.18×10¹¹ | 1.744 |

### Limits

A mass's error bar is its largest change when a tenth of the k-points is left out of the fit. That covers the sampling alone, and not the functional or the model. Along [1 1 0] and [0 0 1] the electrons' mass is over 3, so their motion that way would be by hopping, and band transport's values along it aren't to be believed. Spin–orbit coupling is left out of S6, though heavy elements make up much of a band edge in the run that relaxed the cell, so that side's mass is uncertain. No Boltzmann mobility is given for holes. The holes' conductivity mass is over 3 electron masses, so they would go only about an atomic spacing between collisions, and band transport doesn't describe them. No Boltzmann mobility is given for electrons. It would need the static permittivity and the elastic constants of this cell from DFT. Whether the crystal can be doped is a question for its defects.

## Thermoelectric transport in LuTa3SeBr22 (S6)

The bands are VASP's, in r²SCAN, with a Hubbard U where the polymorph has one.

The values are those of state S6, which stands for the polymorph. The bands, and any rates of scattering, are those of the calculation of the carriers.

### From the bands alone

The Seebeck coefficient S is the mean entropy that a carrier takes with it, over its charge. It depends on how the time between collisions changes with energy, and not on its size, so with few carriers, all of one kind, the bands nearly settle it. Rigid bands are filled to each doping. Two simple models show how much it hangs on the scattering: one time for all carriers, and a rate in proportion to the density of states, as sound waves give. σ/τ is the conductivity for each second of that one time. A mean S is tr(σS)/tr σ, in which each direction counts by its conductivity, so off-diagonal terms can put it outside the three entries shown. The second model's rate can turn the sign of S, which is that model's doing and no prediction. Where heat excites about as many carriers as the doping gives, electrons and holes cancel in S, which then hangs on the gap and on the ratio of their times.

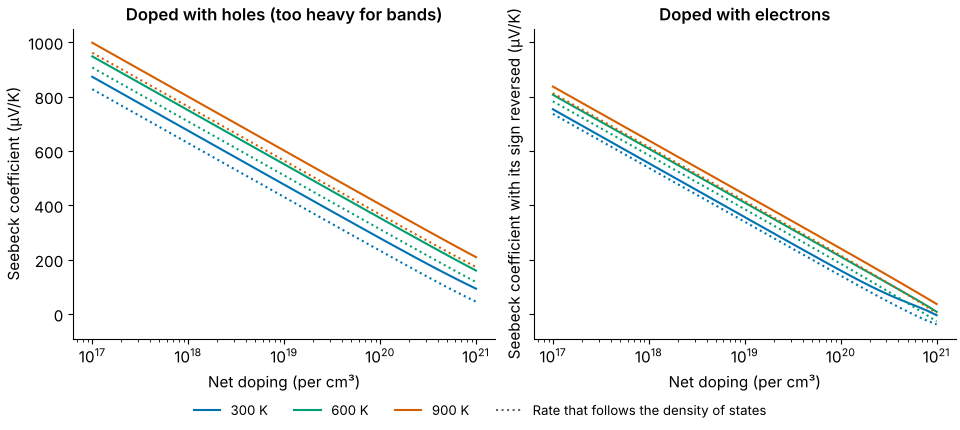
The Seebeck coefficient of LuTa3SeBr22 (S6) from its bands alone, for grains side by side. Solid lines give every carrier the same time between collisions, and dotted ones a rate of scattering in proportion to the density of states. Where the carriers are too heavy for bands, the values are only formal.

With holes, which are too heavy for band transport, so that these are formal values, BoltzTraP2's sums give the following, with S in μV/K:

| T (K) | Net doping per cm³ | Fermi level into the band (eV) | S xx | S yy | S zz | Mean S | Mean S in the second model | σ/τ (S/(m s)) |
| --- | --- | --- | --- | --- | --- | --- | --- | --- |
| 300 | 10¹⁷ | −0.215 | +862 | +869 | +907 | +873 | +827 | 4.13×10¹⁴ |
| 300 | 3×10¹⁷ | −0.187 | +767 | +774 | +812 | +778 | +732 | 1.24×10¹⁵ |
| 300 | 10¹⁸ | −0.155 | +663 | +671 | +708 | +674 | +629 | 4.13×10¹⁵ |
| 300 | 3×10¹⁸ | −0.127 | +569 | +576 | +614 | +580 | +534 | 1.24×10¹⁶ |
| 300 | 10¹⁹ | −0.096 | +465 | +472 | +510 | +476 | +430 | 4.11×10¹⁶ |
| 300 | 3×10¹⁹ | −0.067 | +370 | +378 | +416 | +382 | +336 | 1.22×10¹⁷ |
| 300 | 10²⁰ | −0.034 | +268 | +275 | +314 | +279 | +233 | 3.96×10¹⁷ |
| 300 | 3×10²⁰ | −0.002 | +175 | +184 | +226 | +187 | +140 | 1.09×10¹⁸ |
| 300 | 10²¹ | +0.042 | +84 | +94 | +149 | +93 | +45 | 2.75×10¹⁸ |
| 600 | 10¹⁷ | −0.490 | +953 | +946 | +1007 | +948 | +907 | 2.06×10¹⁴ |
| 600 | 3×10¹⁷ | −0.433 | +858 | +852 | +912 | +853 | +812 | 6.17×10¹⁴ |
| 600 | 10¹⁸ | −0.371 | +755 | +748 | +808 | +749 | +708 | 2.06×10¹⁵ |
| 600 | 3×10¹⁸ | −0.314 | +660 | +653 | +714 | +655 | +614 | 6.17×10¹⁵ |
| 600 | 10¹⁹ | −0.251 | +556 | +550 | +610 | +551 | +510 | 2.05×10¹⁶ |
| 600 | 3×10¹⁹ | −0.194 | +462 | +455 | +516 | +457 | +415 | 6.13×10¹⁶ |
| 600 | 10²⁰ | −0.131 | +359 | +352 | +412 | +353 | +312 | 2.01×10¹⁷ |
| 600 | 3×10²⁰ | −0.072 | +267 | +258 | +320 | +260 | +218 | 5.74×10¹⁷ |
| 600 | 10²¹ | −0.001 | +172 | +159 | +222 | +160 | +118 | 1.63×10¹⁸ |
| 900 | 10¹⁷ | −0.784 | +1019 | +992 | +1046 | +998 | +961 | 1.33×10¹⁴ |
| 900 | 3×10¹⁷ | −0.699 | +924 | +898 | +951 | +903 | +866 | 3.99×10¹⁴ |
| 900 | 10¹⁸ | −0.605 | +820 | +794 | +847 | +800 | +763 | 1.33×10¹⁵ |
| 900 | 3×10¹⁸ | −0.520 | +726 | +699 | +753 | +705 | +668 | 3.99×10¹⁵ |
| 900 | 10¹⁹ | −0.427 | +622 | +596 | +649 | +601 | +564 | 1.33×10¹⁶ |
| 900 | 3×10¹⁹ | −0.341 | +528 | +501 | +554 | +507 | +470 | 3.97×10¹⁶ |
| 900 | 10²⁰ | −0.247 | +424 | +397 | +451 | +403 | +366 | 1.31×10¹⁷ |
| 900 | 3×10²⁰ | −0.160 | +332 | +303 | +356 | +310 | +273 | 3.82×10¹⁷ |
| 900 | 10²¹ | −0.059 | +234 | +202 | +254 | +209 | +173 | 1.15×10¹⁸ |

With four different tenths of the k-points left out of the fit, the mean S at 300 K and 10¹⁹ holes per cm³ is +474.9, +475.5, +476.9 and +474.7.

With electrons, BoltzTraP2's sums give the following, with S in μV/K:

| T (K) | Net doping per cm³ | Fermi level into the band (eV) | S xx | S yy | S zz | Mean S | Mean S in the second model | σ/τ (S/(m s)) |
| --- | --- | --- | --- | --- | --- | --- | --- | --- |
| 300 | 10¹⁷ | −0.177 | −753 | −750 | −729 | −753 | −736 | 1.30×10¹⁵ |
| 300 | 3×10¹⁷ | −0.148 | −658 | −655 | −635 | −659 | −641 | 3.90×10¹⁵ |
| 300 | 10¹⁸ | −0.117 | −554 | −552 | −531 | −555 | −538 | 1.30×10¹⁶ |
| 300 | 3×10¹⁸ | −0.089 | −460 | −457 | −437 | −460 | −443 | 3.90×10¹⁶ |
| 300 | 10¹⁹ | −0.057 | −356 | −353 | −337 | −356 | −339 | 1.29×10¹⁷ |
| 300 | 3×10¹⁹ | −0.025 | −261 | −259 | −253 | −262 | −245 | 3.84×10¹⁷ |
| 300 | 10²⁰ | +0.016 | −158 | −156 | −204 | −160 | −141 | 1.23×10¹⁸ |
| 300 | 3×10²⁰ | +0.073 | −69 | −71 | −417 | −75 | −49 | 3.18×10¹⁸ |
| 300 | 10²¹ | +0.183 | +28 | +12 | −568 | +5 | +38 | 5.44×10¹⁸ |
| 600 | 10¹⁷ | −0.397 | −801 | −804 | −1327 | −807 | −783 | 9.83×10¹⁴ |
| 600 | 3×10¹⁷ | −0.340 | −706 | −709 | −1232 | −712 | −688 | 2.95×10¹⁵ |
| 600 | 10¹⁸ | −0.278 | −603 | −605 | −1128 | −608 | −584 | 9.82×10¹⁵ |
| 600 | 3×10¹⁸ | −0.221 | −508 | −511 | −1033 | −513 | −489 | 2.94×10¹⁶ |
| 600 | 10¹⁹ | −0.158 | −404 | −407 | −929 | −410 | −386 | 9.76×10¹⁶ |
| 600 | 3×10¹⁹ | −0.099 | −309 | −312 | −832 | −315 | −290 | 2.89×10¹⁷ |
| 600 | 10²⁰ | −0.030 | −204 | −208 | −721 | −211 | −185 | 9.19×10¹⁷ |
| 600 | 3×10²⁰ | +0.047 | −107 | −114 | −599 | −116 | −86 | 2.37×10¹⁸ |
| 600 | 10²¹ | +0.167 | +4 | −15 | −405 | −8 | +27 | 4.28×10¹⁸ |
| 900 | 10¹⁷ | −0.642 | −831 | −838 | −1200 | −837 | −813 | 6.82×10¹⁴ |
| 900 | 3×10¹⁷ | −0.557 | −736 | −743 | −1105 | −742 | −718 | 2.05×10¹⁵ |
| 900 | 10¹⁸ | −0.463 | −632 | −640 | −1001 | −638 | −614 | 6.82×10¹⁵ |
| 900 | 3×10¹⁸ | −0.378 | −538 | −545 | −907 | −544 | −519 | 2.04×10¹⁶ |
| 900 | 10¹⁹ | −0.284 | −434 | −441 | −802 | −440 | −416 | 6.78×10¹⁶ |
| 900 | 3×10¹⁹ | −0.197 | −339 | −347 | −706 | −345 | −320 | 2.01×10¹⁷ |
| 900 | 10²⁰ | −0.099 | −234 | −243 | −597 | −241 | −215 | 6.38×10¹⁷ |
| 900 | 3×10²⁰ | +0.001 | −138 | −149 | −487 | −145 | −117 | 1.66×10¹⁸ |
| 900 | 10²¹ | +0.137 | −31 | −52 | −338 | −37 | −3 | 3.33×10¹⁸ |

With four different tenths of the k-points left out of the fit, the mean S at 300 K and 10¹⁹ electrons per cm³ is −356.4, −356.4, −356.4 and −356.5.

### Limits

The error bar on a Seebeck coefficient from the bands alone is its largest change when a tenth of the k-points is left out of the fit. That covers the sampling alone, and not the functional or the model. Along [1 1 0] and [0 0 1] the electrons' mass is over 3, so their motion that way would be by hopping, and band transport's values along it aren't to be believed. Spin–orbit coupling is left out of S6, though heavy elements make up much of a band edge in the run that relaxed the cell, so that side's mass is uncertain. No power factor is given for holes. The holes' conductivity mass is over 3 electron masses, so they would go only about an atomic spacing between collisions, and band transport doesn't describe them. No power factor is given for electrons. It would need the static permittivity and the elastic constants of this cell from DFT. The holes are so heavy that they may hop, and the Seebeck coefficient of a band then doesn't apply. The bands are taken as rigid, and as they are at 0 K. Whether the crystal can be doped so far, or survives these temperatures, isn't decided here.
